# Simulated properties of LiInAgAuI6, polymorph F3

The nominal charges in LiInAgAuI6 are Li +1, In +3, Ag +1, Au +1 and I -1. A structure search gave the polymorphs and their orderings their names. “The learned potential” is the interatomic potential of that search. Our DFT code, like VASP, is a plane-wave DFT code. These logs supplement a report on the compound, whose other calculations supply the inputs that aren't derived here.

F3-1, one ordering of polymorph F3, as relaxed in r²SCAN+rVV10 with no U, in fractional coordinates:
P1; a 5.976, b 7.704, c 34.886, α 93.2, β 90.3, γ 112.0
Li 0.473 0.884 0.042
Li 0.152 0.224 0.377
Li 0.692 0.405 0.792
Li 0.629 0.222 0.881
In 0.571 0.057 0.460
In 0.894 0.717 0.123
In 0.050 0.049 0.961
In 0.273 0.581 0.711
Ag 0.340 0.538 0.209
Ag 0.151 0.407 0.287
Ag 0.012 0.877 0.546
Ag 0.831 0.760 0.625
Au 0.742 0.476 0.250
Au 0.690 0.322 0.329
Au 0.420 0.818 0.585
Au 0.161 0.314 0.836
I 0.374 0.189 0.022
I 0.267 0.081 0.308
I 0.886 0.228 0.217
I 0.466 0.359 0.440
I 0.167 0.754 0.477
I 0.198 0.848 0.186
I 0.602 0.738 0.277
I 0.073 0.580 0.061
I 0.748 0.924 0.397
I 0.789 0.020 0.104
I 0.082 0.553 0.363
I 0.489 0.414 0.139
I 0.879 0.189 0.523
I 0.746 0.078 0.812
I 0.370 0.275 0.730
I 0.956 0.356 0.942
I 0.651 0.748 0.980
I 0.677 0.883 0.694
I 0.091 0.712 0.773
I 0.563 0.562 0.556
I 0.230 0.915 0.899
I 0.280 0.075 0.615
I 0.576 0.550 0.860
I 0.964 0.449 0.648
Li has 4 I at 2.75–2.80 Å; In has 4 I at 2.74–2.75 Å; Ag has 4 I at 2.83–2.97 Å; Au has 2 I at 2.57–2.60 Å.
By those neighbours, the Li polyhedra share edges with one another and form isolated groups; no two In share an anion; the Ag polyhedra share edges with one another and form isolated groups; no two Au share an anion. All the bonds between cations and anions together form sheets.

F3-32, an ordering of polymorph F3, as relaxed in r²SCAN+rVV10 with no U, in fractional coordinates:
P1; a 5.947, b 7.741, c 34.881, α 86.6, β 89.9, γ 67.4
Li 0.423 0.085 0.042
Li 0.068 0.797 0.378
Li 0.253 0.423 0.203
Li 0.187 0.608 0.291
In 0.481 0.968 0.460
In 0.839 0.253 0.122
In 0.006 0.916 0.961
In 0.308 0.442 0.711
Ag 0.747 0.620 0.797
Ag 0.567 0.736 0.875
Ag 0.862 0.145 0.546
Ag 0.927 0.263 0.624
Au 0.723 0.521 0.253
Au 0.636 0.696 0.329
Au 0.393 0.204 0.585
Au 0.156 0.679 0.836
I 0.824 0.780 0.023
I 0.813 0.943 0.309
I 0.314 0.746 0.222
I 0.881 0.665 0.440
I 0.586 0.271 0.477
I 0.660 0.119 0.185
I 0.147 0.275 0.272
I 0.516 0.391 0.061
I 0.169 0.101 0.397
I 0.242 0.950 0.104
I 0.451 0.472 0.360
I 0.931 0.558 0.141
I 0.305 0.835 0.523
I 0.294 0.937 0.807
I 0.898 0.745 0.728
I 0.413 0.611 0.945
I 0.107 0.219 0.980
I 0.201 0.138 0.694
I 0.613 0.311 0.774
I 0.999 0.462 0.556
I 0.699 0.047 0.898
I 0.788 0.947 0.614
I 0.019 0.420 0.865
I 0.483 0.572 0.647
Li has 4 I at 2.74–2.80 Å; In has 4 I at 2.74–2.75 Å; Ag has 4 I at 2.83–2.96 Å; Au has 2 I at 2.57–2.59 Å.
By those neighbours, the Li polyhedra share edges with one another and form isolated groups; no two In share an anion; the Ag polyhedra share edges with one another and form isolated groups; no two Au share an anion. All the bonds between cations and anions together form sheets.

A calculation below may use another cell or other axes, or relax the structure again.

## Charges and bonding of LiInAgAuI6 in polymorph F3

Values are for ordering F3-1 (P1) alone. It stands for 73% of this polymorph's weight at 300 K, which includes any orderings that have no DFT of their own.

Bader's analysis divides space at the surfaces across which the electron density has no gradient, so that each nucleus has a basin. The basins were found in the density of all electrons, rebuilt from the projector-augmented waves, with the weights of Yu and Trinkle in critic2. The smooth valence density was then added up in them, since a grid can't resolve the cusps at the nuclei.

The cell has 40 atoms, and these vectors in Å, which fix the axes x, y and z and all fractional coordinates: a₁ = (5.9757, 0.0106, 0.0044); a₂ = (-2.8950, 7.1396, 0.0240); a₃ = (-0.2228, -2.2773, 34.8110). The density is that of r²SCAN+rVV10 in VASP at 600 eV, on a 4×3×1 mesh of k-points, and is tabulated on a grid of 100×144×600 points.

```
       N       E                     dE             d eps       ncg     rms          rms(c)
DAV:   1    -0.986541882628E+03   -0.98654E+03   -0.94714E+00  6285   0.401E+01    0.914E+00
DAV:   2    -0.986100196401E+03    0.44169E+00   -0.12144E+02  6540   0.466E+01    0.791E+00
DAV:   3    -0.985093139833E+03    0.10071E+01   -0.62068E+01  6495   0.248E+01    0.582E+00
DAV:   4    -0.985228606762E+03   -0.13547E+00   -0.22535E+00  6555   0.720E+00    0.558E+00
DAV:   5    -0.985189969706E+03    0.38637E-01   -0.16076E-01  6615   0.293E+00    0.491E+00
DAV:   6    -0.985098270614E+03    0.91699E-01   -0.91453E-02  6600   0.589E+00    0.203E+00
DAV:   7    -0.985110561947E+03   -0.12291E-01   -0.38607E-01  6645   0.582E+00    0.156E+00
DAV:   8    -0.985122032279E+03   -0.11470E-01   -0.17141E-01  6195   0.148E+00    0.224E+00
DAV:   9    -0.985122528270E+03   -0.49599E-03   -0.13150E-02  6705   0.632E-01    0.225E+00
DAV:  10    -0.985125630030E+03   -0.31018E-02   -0.18364E-03  6375   0.316E-01    0.237E+00
DAV:  11    -0.985102250773E+03    0.23379E-01   -0.78944E-03  6195   0.215E+00    0.126E+00
DAV:  12    -0.985091438169E+03    0.10813E-01   -0.56664E-02  6510   0.285E+00    0.162E+00
DAV:  13    -0.985095973408E+03   -0.45352E-02   -0.48821E-02  6555   0.891E-01    0.145E+00
DAV:  14    -0.985095256111E+03    0.71730E-03   -0.33494E-03  6675   0.488E-01    0.138E+00
DAV:  15    -0.985095914875E+03   -0.65876E-03   -0.25326E-03  6285   0.735E-01    0.147E+00
DAV:  16    -0.985094209424E+03    0.17055E-02   -0.52338E-03  6240   0.774E-01    0.774E-01
DAV:  17    -0.985094326140E+03   -0.11672E-03   -0.36817E-03  6405   0.179E-01    0.627E-01
DAV:  18    -0.985094422217E+03   -0.96077E-04   -0.23590E-04  5745   0.866E-02    0.640E-01
DAV:  19    -0.985094295068E+03    0.12715E-03   -0.48120E-05  3900   0.117E-01    0.523E-01
DAV:  20    -0.985094208745E+03    0.86323E-04   -0.83630E-04  6015   0.645E-01    0.284E-01
DAV:  21    -0.985094480910E+03   -0.27217E-03   -0.25180E-03  5730   0.111E-01    0.397E-01
DAV:  22    -0.985094422862E+03    0.58049E-04   -0.16843E-04  5595   0.117E-01    0.339E-01
DAV:  23    -0.985094351718E+03    0.71144E-04   -0.17435E-05  3000   0.952E-02    0.285E-01
DAV:  24    -0.985094309106E+03    0.42612E-04   -0.35784E-04  5925   0.171E-01    0.195E-01
DAV:  25    -0.985094325941E+03   -0.16835E-04   -0.21682E-04  5625   0.519E-02    0.207E-01
DAV:  26    -0.985094313799E+03    0.12142E-04   -0.26913E-06  2445   0.434E-02    0.174E-01
DAV:  27    -0.985094307647E+03    0.61518E-05   -0.49770E-06  2625   0.429E-02
   1 F= -.98509431E+03 E0= -.98509431E+03  d E =-.404923E-16
```

This is critic2's table, with the atoms in order of atomic number. Volumes are in bohr³, each of 0.14818 Å³. The last column has the valence electrons in each basin, and the columns cp, ncp and mult, which label the sites, aren't used. Nor are Pop and Lap, the sums of the whole density and its Laplacian, which the cusps spoil.

```
* Integrated atomic properties
# Integrable properties 1 to 4
# Id   cp   ncp   Name  Z   mult     Volume            Pop             Lap          electrons
  1    1    1      Li   3   --   2.81520771E+01  2.11264783E+00 -1.34864462E-02  2.11216620E+00
  2    2    2      Li   3   --   2.82701029E+01  2.10723537E+00  9.34811989E-02  2.10748095E+00
  3    3    3      Li   3   --   2.80054606E+01  2.10949135E+00 -7.40855197E-02  2.10885868E+00
  4    4    4      Li   3   --   2.80840977E+01  2.10865106E+00 -3.73737807E-03  2.10840016E+00
  5    5    5      Ag   47  --   1.51415470E+02  4.52601792E+01 -6.11935001E-02  1.86573395E+01
  6    6    6      Ag   47  --   1.38365790E+02  4.54316852E+01  1.88816458E+00  1.86440413E+01
  7    7    7      Ag   47  --   1.50550535E+02  4.62095315E+01  2.76820618E-01  1.86584150E+01
  8    8    8      Ag   47  --   1.50865762E+02  4.53653458E+01  4.17762204E-01  1.86586409E+01
  9    9    9      In   49  --   1.49314595E+02  6.04966012E+01  4.31353952E+00  1.18635146E+01
  10   10   10     In   49  --   1.49241138E+02  4.62066634E+01  5.24816922E-01  1.18618195E+01
  11   11   11     In   49  --   1.49466413E+02  5.27662910E+01  1.44743595E+00  1.18594537E+01
  12   12   12     In   49  --   1.49310079E+02  4.62054788E+01  1.25536290E-01  1.18632244E+01
  13   13   13     I    53  --   3.59857824E+02  5.20376227E+01  1.98948975E-01  7.50917032E+00
  14   14   14     I    53  --   3.06041592E+02  5.22737905E+01 -1.08786873E+00  7.30785086E+00
  15   15   15     I    53  --   2.82630514E+02  5.16185267E+01  1.63675163E-01  7.14274282E+00
  16   16   16     I    53  --   3.53756514E+02  5.20638090E+01 -6.26990039E+00  7.50539713E+00
  17   17   17     I    53  --   3.21632408E+02  5.20658767E+01  1.13825259E+00  7.35639404E+00
  18   18   18     I    53  --   3.30444583E+02  5.18271536E+01  2.35958239E-01  7.38152474E+00
  19   19   19     I    53  --   2.81375519E+02  5.25138442E+01  6.20135556E-01  7.15073319E+00
  20   20   20     I    53  --   3.58864777E+02  5.17880945E+01  5.00180975E-01  7.50611473E+00
  21   21   21     I    53  --   3.51965171E+02  5.20763207E+01  3.13380813E-01  7.50274647E+00
  22   22   22     I    53  --   3.58071556E+02  5.77502673E+01 -3.20093061E+00  7.51133528E+00
  23   23   23     I    53  --   3.07055364E+02  5.17202409E+01  3.04213087E-01  7.28737061E+00
  24   24   24     I    53  --   3.22794814E+02  5.17679792E+01  2.04331617E+00  7.35902097E+00
  25   25   25     I    53  --   3.32064960E+02  5.23185611E+01 -1.85093369E-01  7.37915352E+00
  26   26   26     I    53  --   3.30865693E+02  5.18047896E+01 -3.31733185E-01  7.42215499E+00
  27   27   27     I    53  --   3.52380586E+02  5.31174080E+01  4.40585961E-02  7.50222793E+00
  28   28   28     I    53  --   3.53699636E+02  5.19015707E+01 -2.30870302E+00  7.49875616E+00
  29   29   29     I    53  --   3.58800331E+02  5.27514159E+01  3.70420987E-01  7.50614126E+00
  30   30   30     I    53  --   3.22640313E+02  5.17064541E+01 -2.04969408E-01  7.35324889E+00
  31   31   31     I    53  --   3.53758085E+02  5.22197689E+01  2.07958527E-01  7.49921529E+00
  32   32   32     I    53  --   2.87375765E+02  5.17540262E+01 -4.89240210E-01  7.14738798E+00
  33   33   33     I    53  --   3.54325475E+02  5.21516697E+01  4.34070848E-01  7.50079483E+00
  34   34   34     I    53  --   2.87185383E+02  5.29462085E+01  9.69519401E-01  7.14781948E+00
  35   35   35     I    53  --   3.31144067E+02  5.19640549E+01 -6.87315627E-02  7.42099135E+00
  36   36   36     I    53  --   3.32273919E+02  5.17638673E+01 -6.16475896E-01  7.38153283E+00
  37   37   37     Au   79  --   1.84553243E+02  7.68143715E+01 -9.89521182E-01  1.90429640E+01
  38   38   38     Au   79  --   1.99120241E+02  7.73864617E+01 -7.81969630E-01  1.90468295E+01
  39   39   39     Au   79  --   1.94744741E+02  9.28046758E+01  1.26387552E-01  1.90457682E+01
  40   40   40     Au   79  --   2.21747292E+02  7.77835179E+01 -7.03947223E-02  1.90812583E+01
------------------------------------------------------------------------------------------------
  Sum                            1.00322119E+04  1.97707215E+03  4.26545604E-11  3.84000000E+02
```

critic2 took 27.4 s, reading the grids included, with 16 threads (Intel(R) Xeon(R) Processor).

The basins hold 384.000 of the cell's 384 valence electrons, and fill 1486.62 of its 1486.62 Å³. An atom's charge is the valence count that the calculation gives it, less the electrons N in its basin. Its radius is that of a sphere of the basin's volume.

| Site | Atoms | Fractional position | Valence | N | Charge (e) | Volume (Å³) | Radius (Å) |
| --- | --- | --- | --- | --- | --- | --- | --- |
| Li1 | 1 | 0.473 0.884 0.042 | 3 | 2.112 | +0.888 | 4.17 | 1.00 |
| Li2 | 1 | 0.152 0.224 0.377 | 3 | 2.107 | +0.893 | 4.19 | 1.00 |
| Li3 | 1 | 0.692 0.405 0.792 | 3 | 2.109 | +0.891 | 4.15 | 1.00 |
| Li4 | 1 | 0.629 0.222 0.881 | 3 | 2.108 | +0.892 | 4.16 | 1.00 |
| In1 | 1 | 0.571 0.057 0.460 | 13 | 11.864 | +1.136 | 22.13 | 1.74 |
| In2 | 1 | 0.894 0.717 0.123 | 13 | 11.862 | +1.138 | 22.12 | 1.74 |
| In3 | 1 | 0.050 0.049 0.961 | 13 | 11.860 | +1.140 | 22.15 | 1.74 |
| In4 | 1 | 0.273 0.581 0.711 | 13 | 11.863 | +1.137 | 22.13 | 1.74 |
| Ag1 | 1 | 0.340 0.538 0.209 | 19 | 18.657 | +0.343 | 22.44 | 1.75 |
| Ag2 | 1 | 0.151 0.407 0.287 | 19 | 18.644 | +0.356 | 20.50 | 1.70 |
| Ag3 | 1 | 0.012 0.877 0.546 | 19 | 18.658 | +0.342 | 22.31 | 1.75 |
| Ag4 | 1 | 0.831 0.760 0.625 | 19 | 18.659 | +0.341 | 22.36 | 1.75 |
| Au1 | 1 | 0.742 0.476 0.250 | 19 | 19.043 | -0.043 | 27.35 | 1.87 |
| Au2 | 1 | 0.690 0.322 0.329 | 19 | 19.047 | -0.047 | 29.51 | 1.92 |
| Au3 | 1 | 0.420 0.818 0.585 | 19 | 19.046 | -0.046 | 28.86 | 1.90 |
| Au4 | 1 | 0.161 0.314 0.836 | 19 | 19.081 | -0.081 | 32.86 | 1.99 |
| I1 | 1 | 0.374 0.189 0.022 | 7 | 7.509 | -0.509 | 53.33 | 2.33 |
| I2 | 1 | 0.267 0.081 0.308 | 7 | 7.308 | -0.308 | 45.35 | 2.21 |
| I3 | 1 | 0.886 0.228 0.217 | 7 | 7.143 | -0.143 | 41.88 | 2.15 |
| I4 | 1 | 0.466 0.359 0.440 | 7 | 7.505 | -0.505 | 52.42 | 2.32 |
| I5 | 1 | 0.167 0.754 0.477 | 7 | 7.356 | -0.356 | 47.66 | 2.25 |
| I6 | 1 | 0.198 0.848 0.186 | 7 | 7.381 | -0.381 | 48.97 | 2.27 |
| I7 | 1 | 0.602 0.738 0.277 | 7 | 7.151 | -0.151 | 41.70 | 2.15 |
| I8 | 1 | 0.073 0.580 0.061 | 7 | 7.506 | -0.506 | 53.18 | 2.33 |
| I9 | 1 | 0.748 0.924 0.397 | 7 | 7.503 | -0.503 | 52.16 | 2.32 |
| I10 | 1 | 0.789 0.020 0.104 | 7 | 7.511 | -0.511 | 53.06 | 2.33 |
| I11 | 1 | 0.082 0.553 0.363 | 7 | 7.287 | -0.287 | 45.50 | 2.21 |
| I12 | 1 | 0.489 0.414 0.139 | 7 | 7.359 | -0.359 | 47.83 | 2.25 |
| I13 | 1 | 0.879 0.189 0.523 | 7 | 7.379 | -0.379 | 49.21 | 2.27 |
| I14 | 1 | 0.746 0.078 0.812 | 7 | 7.422 | -0.422 | 49.03 | 2.27 |
| I15 | 1 | 0.370 0.275 0.730 | 7 | 7.502 | -0.502 | 52.22 | 2.32 |
| I16 | 1 | 0.956 0.356 0.942 | 7 | 7.499 | -0.499 | 52.41 | 2.32 |
| I17 | 1 | 0.651 0.748 0.980 | 7 | 7.506 | -0.506 | 53.17 | 2.33 |
| I18 | 1 | 0.677 0.883 0.694 | 7 | 7.353 | -0.353 | 47.81 | 2.25 |
| I19 | 1 | 0.091 0.712 0.773 | 7 | 7.499 | -0.499 | 52.42 | 2.32 |
| I20 | 1 | 0.563 0.562 0.556 | 7 | 7.147 | -0.147 | 42.58 | 2.17 |
| I21 | 1 | 0.230 0.915 0.899 | 7 | 7.501 | -0.501 | 52.51 | 2.32 |
| I22 | 1 | 0.280 0.075 0.615 | 7 | 7.148 | -0.148 | 42.56 | 2.17 |
| I23 | 1 | 0.576 0.550 0.860 | 7 | 7.421 | -0.421 | 49.07 | 2.27 |
| I24 | 1 | 0.964 0.449 0.648 | 7 | 7.381 | -0.381 | 49.24 | 2.27 |

For an error bar the charges were found again in r²SCAN with lighter settings: 500 eV, a 2×2×1 mesh, a grid of 90×108×480 points and no rVV10.

```
* Integrated atomic properties
# Integrable properties 1 to 4
# Id   cp   ncp   Name  Z   mult     Volume            Pop             Lap          electrons
  1    1    1      Li   3   --   2.83029357E+01  2.11268011E+00  2.14811528E-01  2.11301265E+00
  2    2    2      Li   3   --   2.83882982E+01  2.10753636E+00 -6.55871929E-01  2.10761947E+00
  3    3    3      Li   3   --   2.81425300E+01  2.10932139E+00 -3.07980903E-02  2.10938983E+00
  4    4    4      Li   3   --   2.82343323E+01  2.10822898E+00 -2.33269329E-01  2.10895325E+00
  5    5    5      Ag   47  --   1.51700446E+02  4.51715231E+01 -3.66508786E-02  1.86562351E+01
  6    6    6      Ag   47  --   1.39050899E+02  4.53911426E+01 -8.31740851E-02  1.86459089E+01
  7    7    7      Ag   47  --   1.50854558E+02  4.54130407E+01 -1.76932947E-01  1.86581032E+01
  8    8    8      Ag   47  --   1.51163659E+02  4.63485952E+01 -8.07572354E-01  1.86578554E+01
  9    9    9      In   49  --   1.48948638E+02  4.71204926E+01 -3.05569627E-01  1.18620220E+01
  10   10   10     In   49  --   1.48875408E+02  4.62157557E+01  4.95445897E-01  1.18602874E+01
  11   11   11     In   49  --   1.49149354E+02  4.58227822E+01 -1.45483470E-01  1.18588459E+01
  12   12   12     In   49  --   1.48939898E+02  4.69500473E+01 -1.80548579E-01  1.18616447E+01
  13   13   13     I    53  --   3.59825304E+02  5.10630964E+01  6.07875713E-01  7.50812285E+00
  14   14   14     I    53  --   3.05849609E+02  5.47581529E+01 -1.04030416E-01  7.30917745E+00
  15   15   15     I    53  --   2.82004274E+02  5.16558837E+01 -1.08394837E-01  7.14343759E+00
  16   16   16     I    53  --   3.53827096E+02  5.18112392E+01  1.98987603E+00  7.50680119E+00
  17   17   17     I    53  --   3.21589707E+02  5.20574236E+01 -1.20334582E+00  7.35763828E+00
  18   18   18     I    53  --   3.30511201E+02  5.19168051E+01  1.25751056E-01  7.38301764E+00
  19   19   19     I    53  --   2.80572408E+02  5.21984988E+01  4.81942134E-01  7.15031485E+00
  20   20   20     I    53  --   3.59065097E+02  5.21662109E+01 -3.52830631E-01  7.50682151E+00
  21   21   21     I    53  --   3.52007166E+02  5.16180013E+01 -1.23980980E-01  7.50375552E+00
  22   22   22     I    53  --   3.58109806E+02  5.35782842E+01  1.10985056E+00  7.51244065E+00
  23   23   23     I    53  --   3.06381264E+02  5.15306230E+01  1.88379437E-01  7.28561575E+00
  24   24   24     I    53  --   3.22835747E+02  5.20615842E+01 -1.61047569E+00  7.36034163E+00
  25   25   25     I    53  --   3.32204718E+02  5.28767337E+01 -4.97400542E-01  7.38118854E+00
  26   26   26     I    53  --   3.30614530E+02  5.16427294E+01 -3.72083074E-01  7.42245090E+00
  27   27   27     I    53  --   3.52335331E+02  5.10993962E+01  3.80890729E-01  7.50322448E+00
  28   28   28     I    53  --   3.53661476E+02  5.21418630E+01  1.97686869E-01  7.49911149E+00
  29   29   29     I    53  --   3.58763726E+02  5.16537845E+01 -8.66140936E-01  7.50466078E+00
  30   30   30     I    53  --   3.22629346E+02  5.21632359E+01 -1.89271165E-01  7.35412655E+00
  31   31   31     I    53  --   3.53758925E+02  5.50487259E+01  1.53427763E+00  7.49937486E+00
  32   32   32     I    53  --   2.86757644E+02  5.33821276E+01  3.44300132E-01  7.14746143E+00
  33   33   33     I    53  --   3.54219091E+02  5.13992566E+01  5.51205850E-01  7.50044998E+00
  34   34   34     I    53  --   2.86579610E+02  7.88778375E+01 -1.80392225E-02  7.14841123E+00
  35   35   35     I    53  --   3.30917644E+02  5.22912459E+01 -1.67914480E-01  7.42143079E+00
  36   36   36     I    53  --   3.32350900E+02  5.19942740E+01  1.17490745E-01  7.38240987E+00
  37   37   37     Au   79  --   1.85045363E+02  7.48546501E+01  1.21627127E-01  1.90392701E+01
  38   38   38     Au   79  --   2.00046905E+02  8.06265095E+01  2.27340098E-01  1.90470130E+01
  39   39   39     Au   79  --   1.95560638E+02  7.57888141E+01 -7.66771414E-01  1.90430450E+01
  40   40   40     Au   79  --   2.22436405E+02  7.42954667E+01  3.47798970E-01  1.90790015E+01
------------------------------------------------------------------------------------------------
  Sum                            1.00322119E+04  1.96342360E+03 -4.47378801E-11  3.83999993E+02
```

critic2 took 11.8 s, reading the grids included, with 16 threads (AMD EPYC).

The error bar is the size of the change in each element's mean. It covers the settings, but neither the functional nor the choice of how to divide space.

| Element | First run (e) | Lighter settings (e) | ± |
| --- | --- | --- | --- |
| Li | +0.891 | +0.890 | 0.000 |
| In | +1.138 | +1.139 | 0.001 |
| Ag | +0.345 | +0.345 | 0.000 |
| Au | -0.054 | -0.052 | 0.002 |
| I | -0.387 | -0.387 | 0.000 |

Hirshfeld's rule divides space otherwise. It shares the density at each point among the atoms in proportion to their free, neutral densities, and usually gives smaller charges. Here it was applied to the smooth valence density of the first run.

```
* Integrated atomic properties
# Integrable properties 1 to 4
# Id   cp   ncp   Name  Z   mult     Volume            Pop             Lap          electrons
  1    1    1      Li   3   --   1.54304647E+02  2.95254706E+00  1.36466166E+00  2.91077151E+00
  2    2    2      Li   3   --   1.40465710E+02  2.96471216E+00  1.49617546E+00  2.92520995E+00
  3    3    3      Li   3   --   1.39651719E+02  2.95918089E+00  1.44413993E+00  2.91847090E+00
  4    4    4      Li   3   --   1.39811005E+02  2.95695656E+00  1.44284152E+00  2.91689192E+00
  5    5    5      Ag   47  --   1.75454609E+02  4.54973934E+01 -1.61027902E-01  1.88727731E+01
  6    6    6      Ag   47  --   1.59813148E+02  4.56759392E+01 -1.05384008E-01  1.88688601E+01
  7    7    7      Ag   47  --   1.74728709E+02  4.64472296E+01 -1.55558690E-01  1.88744546E+01
  8    8    8      Ag   47  --   1.75009552E+02  4.56031306E+01 -1.56430877E-01  1.88746675E+01
  9    9    9      In   49  --   2.38632275E+02  6.13387753E+01  7.68719037E-01  1.26718786E+01
  10   10   10     In   49  --   2.38702343E+02  4.70476664E+01  7.68642987E-01  1.26691735E+01
  11   11   11     In   49  --   2.37208267E+02  5.35915536E+01  7.04010565E-01  1.26516556E+01
  12   12   12     In   49  --   2.38283968E+02  4.70466552E+01  7.68829528E-01  1.26707178E+01
  13   13   13     I    53  --   3.06072416E+02  5.16209548E+01 -5.16513920E-01  7.11100948E+00
  14   14   14     I    53  --   2.78356882E+02  5.20417583E+01  5.10819165E-02  7.09947492E+00
  15   15   15     I    53  --   2.73639929E+02  5.15290583E+01  3.90790133E-01  7.07382908E+00
  16   16   16     I    53  --   3.04509566E+02  5.16628091E+01 -4.78661713E-01  7.12265764E+00
  17   17   17     I    53  --   2.93232965E+02  5.17954297E+01 -1.28265101E-01  7.10091307E+00
  18   18   18     I    53  --   2.99395511E+02  5.15517013E+01 -1.74194533E-01  7.11933432E+00
  19   19   19     I    53  --   2.70658156E+02  5.24163495E+01  3.64875000E-01  7.07335176E+00
  20   20   20     I    53  --   3.06177425E+02  5.13770629E+01 -5.06761887E-01  7.11351951E+00
  21   21   21     I    53  --   3.02130602E+02  5.16715385E+01 -4.88455875E-01  7.11613237E+00
  22   22   22     I    53  --   3.05935640E+02  5.73410051E+01 -5.05839331E-01  7.12051823E+00
  23   23   23     I    53  --   2.79714314E+02  5.14965886E+01  6.01782987E-02  7.08824123E+00
  24   24   24     I    53  --   2.93812953E+02  5.14952571E+01 -1.36974432E-01  7.10121608E+00
  25   25   25     I    53  --   3.00683756E+02  5.20426019E+01 -1.70506979E-01  7.11657251E+00
  26   26   26     I    53  --   2.86927794E+02  5.14487358E+01 -2.36588954E-01  7.09545943E+00
  27   27   27     I    53  --   3.02895689E+02  5.27136465E+01 -4.81486715E-01  7.11698534E+00
  28   28   28     I    53  --   3.02437168E+02  5.14917757E+01 -4.96940683E-01  7.10738257E+00
  29   29   29     I    53  --   3.05925017E+02  5.23360327E+01 -5.11097231E-01  7.10935175E+00
  30   30   30     I    53  --   2.94182882E+02  5.14366044E+01 -1.26378757E-01  7.09846092E+00
  31   31   31     I    53  --   3.02580836E+02  5.18092032E+01 -5.00173088E-01  7.10702728E+00
  32   32   32     I    53  --   2.77531435E+02  5.16619653E+01  4.02305941E-01  7.07599209E+00
  33   33   33     I    53  --   3.02214050E+02  5.17365689E+01 -5.10049427E-01  7.10410339E+00
  34   34   34     I    53  --   2.77342889E+02  5.28541328E+01  4.00489872E-01  7.07635646E+00
  35   35   35     I    53  --   2.87307382E+02  5.16085702E+01 -2.35400764E-01  7.09488546E+00
  36   36   36     I    53  --   3.00668834E+02  5.14870075E+01 -1.72534735E-01  7.11803940E+00
  37   37   37     Au   79  --   1.79961439E+02  7.67328735E+01 -7.20580072E-01  1.89420999E+01
  38   38   38     Au   79  --   1.90070414E+02  7.72820856E+01 -8.70320611E-01  1.89232436E+01
  39   39   39     Au   79  --   1.90159602E+02  9.27254252E+01 -7.74477698E-01  1.89467152E+01
  40   40   40     Au   79  --   2.05620388E+02  7.76236675E+01 -1.10713788E+00  1.89016024E+01
------------------------------------------------------------------------------------------------
  Sum                            1.00322119E+04  1.97707215E+03 -4.92620411E-09  3.84000000E+02
```

critic2 took 44.4 s, reading the grids included, with 16 threads (Intel(R) Xeon(R) Processor).

| Element | Valence | Mean N | Hirshfeld charge (e) | Bader charge (e) |
| --- | --- | --- | --- | --- |
| Li | 3 | 2.918 | +0.082 | +0.891 |
| In | 13 | 12.666 | +0.334 | +1.138 |
| Ag | 19 | 18.873 | +0.127 | +0.345 |
| Au | 19 | 18.928 | +0.072 | -0.054 |
| I | 7 | 7.103 | -0.103 | -0.387 |

The nominal charges are oxidation states that were assumed with the composition, and not calculated, so they need not be this structure's. Against them the mean Bader charges are Li +0.89 for +1 (89%), In +1.14 for +3 (38%), Ag +0.35 for +1 (35%), Au -0.05 for +1 (the opposite sign) and I -0.39 for -1 (39%).

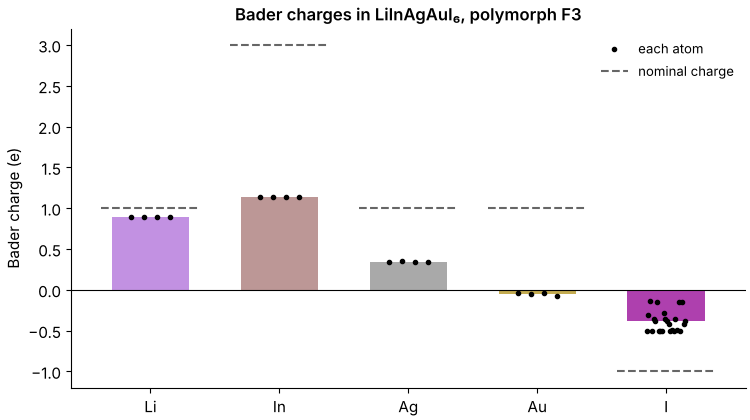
The Bader charge of each atom (dots) and each element's mean (bars), with the assumed nominal charges (dashed).

Neighbours are pairs with no third atom in the sphere that they span, and within 1.2 times either atom's nearest distance, with each distance scaled by the two covalent radii. A contact with under a fifth of the density of the densest one between the same elements is left out, as is one whose line dips twice. Along each pair's straight line the density of all electrons was interpolated, and its least value found. That lies close to the bond critical point of an unbent bond. It is low where closed shells touch, and higher where electrons are shared. Its place divides the distance into two radii.

| Pair | Distance (Å) | In the cell | Least density (e/Å³) | First radius (Å) | Second radius (Å) |
| --- | --- | --- | --- | --- | --- |
| Au4–I23 | 2.570 | 1 | 0.571 | 1.26 | 1.31 |
| Au4–I14 | 2.570 | 1 | 0.571 | 1.26 | 1.31 |
| Au2–I11 | 2.586 | 1 | 0.556 | 1.27 | 1.32 |
| Au3–I20 | 2.586 | 1 | 0.558 | 1.27 | 1.32 |
| Au3–I22 | 2.587 | 1 | 0.556 | 1.27 | 1.32 |
| Au2–I2 | 2.588 | 1 | 0.555 | 1.27 | 1.32 |
| Au1–I7 | 2.590 | 1 | 0.553 | 1.27 | 1.32 |
| Au1–I3 | 2.596 | 1 | 0.548 | 1.27 | 1.32 |
| In1–I13 | 2.743 | 1 | 0.397 | 1.26 | 1.48 |
| In2–I6 | 2.743 | 1 | 0.397 | 1.26 | 1.48 |
| In3–I17 | 2.743 | 1 | 0.396 | 1.26 | 1.48 |
| In1–I4 | 2.744 | 1 | 0.395 | 1.26 | 1.48 |
| In3–I16 | 2.744 | 1 | 0.396 | 1.26 | 1.48 |
| In4–I24 | 2.745 | 1 | 0.396 | 1.26 | 1.48 |
| In2–I8 | 2.746 | 1 | 0.394 | 1.26 | 1.48 |
| In4–I18 | 2.746 | 1 | 0.395 | 1.26 | 1.48 |
| In4–I15 | 2.747 | 1 | 0.393 | 1.26 | 1.48 |
| In3–I1 | 2.748 | 1 | 0.392 | 1.26 | 1.48 |
| In4–I19 | 2.748 | 1 | 0.392 | 1.26 | 1.48 |
| In1–I9 | 2.749 | 1 | 0.392 | 1.26 | 1.48 |
| In2–I10 | 2.749 | 1 | 0.391 | 1.26 | 1.48 |
| In3–I21 | 2.749 | 1 | 0.392 | 1.26 | 1.48 |
| In1–I5 | 2.750 | 1 | 0.392 | 1.27 | 1.49 |
| In2–I12 | 2.750 | 1 | 0.392 | 1.27 | 1.49 |
| Ag4–I18 | 2.829 | 1 | 0.306 | 1.30 | 1.53 |
| Ag3–I5 | 2.830 | 1 | 0.304 | 1.30 | 1.53 |
| Ag1–I12 | 2.835 | 1 | 0.302 | 1.30 | 1.53 |
| Ag1–I7 | 2.873 | 1 | 0.282 | 1.35 | 1.52 |
| Ag3–I22 | 2.881 | 1 | 0.278 | 1.35 | 1.53 |
| Ag4–I20 | 2.883 | 1 | 0.278 | 1.36 | 1.53 |
| Ag2–I3 | 2.890 | 1 | 0.275 | 1.36 | 1.53 |
| Ag1–I3 | 2.897 | 1 | 0.272 | 1.33 | 1.56 |
| Ag3–I20 | 2.901 | 1 | 0.270 | 1.33 | 1.57 |
| Ag4–I22 | 2.904 | 1 | 0.268 | 1.34 | 1.57 |
| Ag2–I11 | 2.910 | 1 | 0.263 | 1.34 | 1.57 |
| Ag4–I24 | 2.950 | 1 | 0.242 | 1.36 | 1.59 |
| Ag3–I13 | 2.952 | 1 | 0.241 | 1.36 | 1.59 |
| Ag1–I6 | 2.962 | 1 | 0.237 | 1.36 | 1.60 |
| Ag2–I2 | 2.972 | 1 | 0.236 | 1.37 | 1.60 |
| Ag2–I7 | 2.974 | 1 | 0.235 | 1.37 | 1.61 |
| Au1–Au2 | 3.017 | 1 | 0.212 | 1.51 | 1.51 |
| Ag3–Au3 | 2.975 | 1 | 0.198 | 1.43 | 1.55 |
| Ag2–Au1 | 2.983 | 1 | 0.195 | 1.43 | 1.55 |
| Ag2–Au2 | 2.990 | 1 | 0.192 | 1.44 | 1.55 |
| Ag4–Au3 | 2.993 | 1 | 0.192 | 1.44 | 1.56 |
| Ag1–Au1 | 3.000 | 1 | 0.190 | 1.44 | 1.56 |
| Ag3–Ag4 | 3.007 | 1 | 0.158 | 1.50 | 1.50 |
| Ag1–Ag2 | 3.036 | 1 | 0.149 | 1.52 | 1.52 |
| Li1–I17 | 2.746 | 1 | 0.096 | 0.85 | 1.89 |
| Li1–I10 | 2.749 | 1 | 0.096 | 0.85 | 1.90 |
| Li1–I1 | 2.751 | 1 | 0.095 | 0.85 | 1.90 |
| Li1–I8 | 2.757 | 1 | 0.094 | 0.85 | 1.90 |
| Li3–I15 | 2.757 | 1 | 0.093 | 0.85 | 1.90 |
| Li2–I4 | 2.766 | 1 | 0.092 | 0.86 | 1.91 |
| Li4–I21 | 2.768 | 1 | 0.091 | 0.86 | 1.91 |
| Li3–I19 | 2.769 | 1 | 0.091 | 0.86 | 1.91 |
| Li4–I16 | 2.770 | 1 | 0.091 | 0.86 | 1.91 |
| Li2–I9 | 2.771 | 1 | 0.090 | 0.86 | 1.91 |
| Li3–I14 | 2.781 | 1 | 0.091 | 0.86 | 1.92 |
| Li4–I23 | 2.781 | 1 | 0.091 | 0.86 | 1.92 |
| Li3–I23 | 2.783 | 1 | 0.090 | 0.86 | 1.92 |
| Li4–I14 | 2.784 | 1 | 0.090 | 0.86 | 1.92 |
| Li2–I11 | 2.788 | 1 | 0.089 | 0.86 | 1.92 |
| Li2–I2 | 2.796 | 1 | 0.087 | 0.87 | 1.93 |

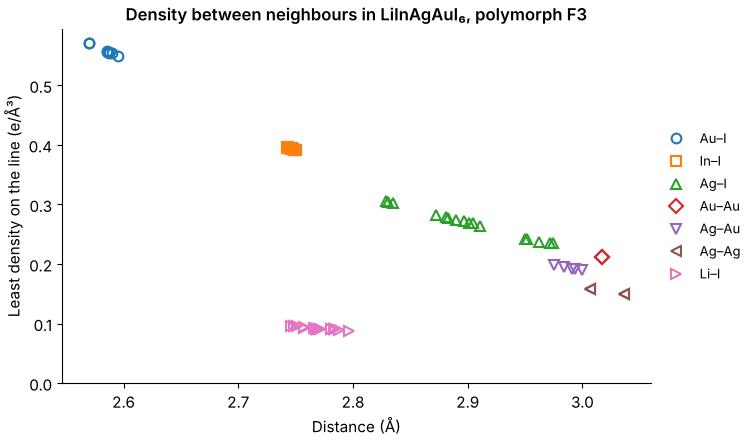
The least electron density on the straight line between each pair of neighbours, against their distance.

This is the density in e/Å³ along the densest contact of each pair of elements, against the share of the way from the first atom to the second.

| Share | Au–I, 2.57 Å | In–I, 2.74 Å | Ag–I, 2.83 Å | Au–Au, 3.02 Å | Ag–Au, 2.98 Å | Ag–Ag, 3.01 Å | Li–I, 2.75 Å |
| --- | --- | --- | --- | --- | --- | --- | --- |
| 0.15 | 28.2 | 19.6 | 15.6 | 16.7 | 14.2 | 13.9 | 1.27 |
| 0.20 | 11.6 | 8.99 | 7.84 | 6.95 | 6.54 | 6.29 | 0.371 |
| 0.25 | 5.31 | 3.43 | 3.25 | 2.93 | 2.59 | 2.47 | 0.14 |
| 0.30 | 2.45 | 1.38 | 1.36 | 1.3 | 1.07 | 1.02 | 0.0965 |
| 0.35 | 1.25 | 0.68 | 0.647 | 0.641 | 0.504 | 0.475 | 0.109 |
| 0.40 | 0.772 | 0.451 | 0.383 | 0.36 | 0.286 | 0.264 | 0.145 |
| 0.45 | 0.601 | 0.397 | 0.308 | 0.244 | 0.209 | 0.181 | 0.202 |
| 0.50 | 0.573 | 0.42 | 0.324 | 0.212 | 0.202 | 0.158 | 0.286 |
| 0.55 | 0.63 | 0.494 | 0.4 | 0.245 | 0.251 | 0.181 | 0.407 |
| 0.60 | 0.759 | 0.624 | 0.54 | 0.361 | 0.38 | 0.264 | 0.58 |
| 0.65 | 1.01 | 0.836 | 0.764 | 0.643 | 0.678 | 0.475 | 0.836 |
| 0.70 | 1.61 | 1.27 | 1.18 | 1.3 | 1.38 | 1.02 | 1.31 |
| 0.75 | 3.62 | 2.65 | 2.33 | 2.93 | 3.09 | 2.47 | 2.67 |
| 0.80 | 10.7 | 7.89 | 6.81 | 6.95 | 7.32 | 6.29 | 7.85 |
| 0.85 | 28.5 | 24.1 | 22 | 16.7 | 17.5 | 13.9 | 24 |

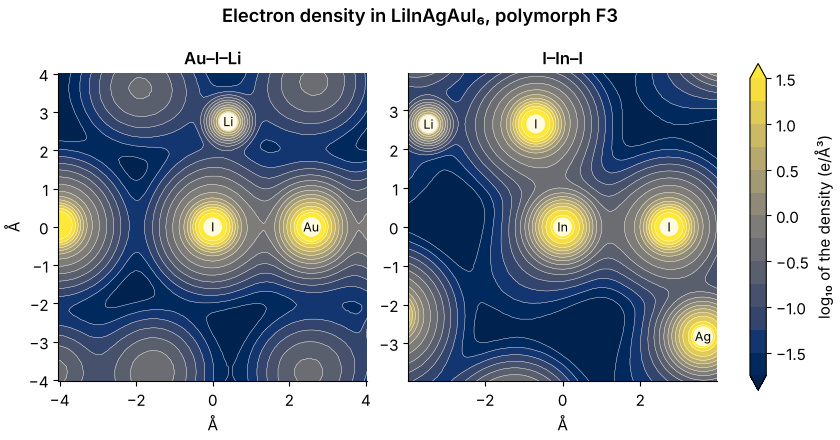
The density of all electrons in planes through Au–I–Li and I–In–I, with contours a quarter of a decade apart. Atoms within 0.35 Å of a plane are labelled.

The electron localisation function, ELF, is near 1 where electrons pair, 0.5 in a uniform gas, and near 0 between closed shells. It was found from the smooth valence orbitals on a grid of 36×48×210 points, so it is only qualitative near a nucleus, and means nothing inside the cores. These are its values along the same lines.

| Share | Au–I | In–I | Ag–I | Au–Au | Ag–Au | Ag–Ag | Li–I |
| --- | --- | --- | --- | --- | --- | --- | --- |
| 0.25 | 0.54 | 0.16 | 0.54 | 0.53 | 0.51 | 0.51 | 0.02 |
| 0.30 | 0.42 | 0.23 | 0.38 | 0.44 | 0.36 | 0.36 | 0.03 |
| 0.35 | 0.29 | 0.22 | 0.22 | 0.35 | 0.23 | 0.24 | 0.18 |
| 0.40 | 0.24 | 0.23 | 0.14 | 0.27 | 0.15 | 0.17 | 0.62 |
| 0.45 | 0.31 | 0.39 | 0.18 | 0.18 | 0.12 | 0.12 | 0.84 |
| 0.50 | 0.50 | 0.63 | 0.38 | 0.14 | 0.14 | 0.10 | 0.88 |
| 0.55 | 0.69 | 0.77 | 0.67 | 0.18 | 0.21 | 0.12 | 0.90 |
| 0.60 | 0.78 | 0.81 | 0.82 | 0.27 | 0.28 | 0.16 | 0.91 |
| 0.65 | 0.81 | 0.82 | 0.87 | 0.35 | 0.35 | 0.24 | 0.91 |
| 0.70 | 0.79 | 0.80 | 0.87 | 0.44 | 0.44 | 0.36 | 0.89 |
| 0.75 | 0.73 | 0.75 | 0.85 | 0.53 | 0.54 | 0.51 | 0.86 |

| Pair | Mean ELF where the density is least |
| --- | --- |
| Au–I | 0.46 |
| In–I | 0.43 |
| Ag–I | 0.19 |
| Au–Au | 0.14 |
| Ag–Au | 0.12 |
| Ag–Ag | 0.10 |
| Li–I | 0.03 |

Its maxima above 0.6 that lie over 0.45 Å from every nucleus mark bonding pairs, lone pairs, or the closed outer shell of an anion or a cation. One this close to a heavy atom can lie inside its core. In a void with almost no density the function is unreliable. Those over 0.5 Å beyond the nearest atom's covalent radius aren't listed. This is the highest beside each site.

| Nearest site | ELF | Fractional position | Distance (Å) | Next nearest | Its distance (Å) |
| --- | --- | --- | --- | --- | --- |
| I18 | 0.92 | 0.611 0.979 0.686 | 1.01 | In4 | 3.15 |
| I5 | 0.92 | 0.056 0.771 0.457 | 1.00 | In1 | 3.04 |
| I12 | 0.92 | 0.361 0.417 0.119 | 1.03 | In2 | 3.15 |
| I3 | 0.92 | 0.833 0.125 0.233 | 0.96 | Ag2 | 2.88 |
| I11 | 0.92 | 0.111 0.688 0.357 | 1.02 | Au2 | 3.10 |
| I13 | 0.92 | 0.028 0.271 0.510 | 1.01 | In1 | 3.07 |
| I23 | 0.92 | 0.556 0.667 0.867 | 0.97 | Au4 | 2.99 |
| I6 | 0.92 | 0.083 0.854 0.205 | 0.97 | In2 | 3.06 |
| I8 | 0.92 | 0.111 0.479 0.071 | 0.98 | In2 | 3.11 |
| I2 | 0.92 | 0.278 0.042 0.281 | 0.99 | Au2 | 3.02 |
| I14 | 0.92 | 0.778 0.979 0.800 | 0.93 | Au4 | 2.94 |
| I17 | 0.92 | 0.556 0.729 0.957 | 0.94 | In3 | 3.05 |
| I20 | 0.92 | 0.500 0.458 0.571 | 0.94 | Ag4 | 2.97 |
| I24 | 0.92 | 0.083 0.438 0.629 | 1.01 | In4 | 3.06 |
| I19 | 0.92 | 0.056 0.812 0.762 | 0.98 | In4 | 3.08 |
| I22 | 0.92 | 0.333 0.188 0.600 | 0.98 | Ag3 | 2.99 |
| I16 | 0.92 | 0.111 0.438 0.933 | 0.97 | In3 | 3.09 |
| I1 | 0.92 | 0.500 0.292 0.010 | 0.99 | In3 | 3.07 |
| I9 | 0.92 | 0.778 0.812 0.405 | 0.99 | In1 | 3.19 |
| I10 | 0.92 | 0.944 0.104 0.095 | 0.97 | In2 | 3.09 |
| I21 | 0.92 | 0.278 0.812 0.910 | 1.02 | In3 | 3.16 |
| I4 | 0.92 | 0.361 0.375 0.462 | 1.02 | In1 | 3.14 |
| I7 | 0.92 | 0.667 0.833 0.262 | 0.89 | Ag1 | 2.93 |
| I15 | 0.92 | 0.222 0.188 0.738 | 0.95 | In4 | 3.14 |
| Au1 | 0.64 | 0.722 0.438 0.238 | 0.49 | I3 | 2.27 |
| Au3 | 0.64 | 0.500 0.812 0.586 | 0.49 | I20 | 2.29 |
| Au2 | 0.63 | 0.611 0.292 0.333 | 0.47 | I2 | 2.23 |
| Au4 | 0.63 | 0.139 0.271 0.824 | 0.51 | I14 | 2.28 |
| Ag4 | 0.62 | 0.917 0.812 0.624 | 0.52 | I22 | 2.39 |
| Ag3 | 0.62 | 0.000 0.938 0.543 | 0.52 | I13 | 2.44 |
| Ag2 | 0.62 | 0.111 0.417 0.300 | 0.53 | I11 | 2.42 |
| Ag1 | 0.62 | 0.278 0.479 0.214 | 0.51 | I3 | 2.42 |

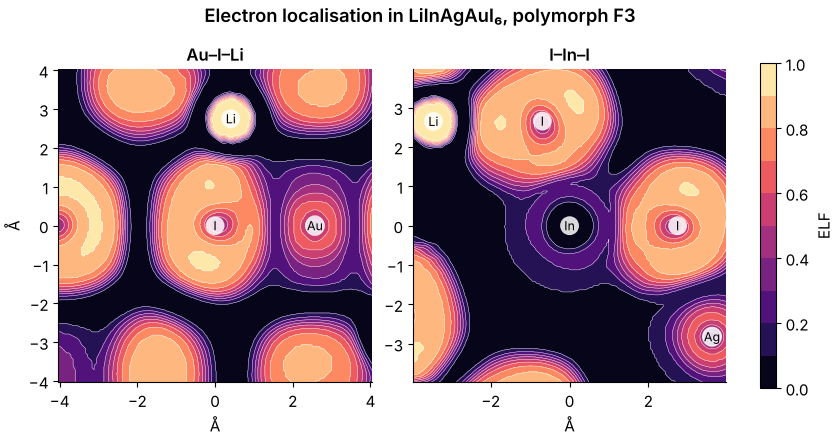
The electron localisation function of the valence electrons in planes through Au–I–Li and I–In–I. Atoms within 0.35 Å of a plane are labelled, and values inside their cores mean nothing. Any specks or ragged edges where the density is low are numerical noise.

VASP averages an electron's electrostatic energy in the smooth density over a small sphere round each nucleus. Between atoms of one element, a lower energy tends to bind the core electrons more tightly. It isn't a core level, which also feels exchange and correlation, and the true shape of the atom's own shells inside its sphere. So calculated core levels can split by more or less. These are VASP's values in eV, with the atoms in order of atomic number.

```
 average (electrostatic) potential at core
       1 -43.5709       2 -43.6666       3 -43.5993       4 -43.6139       5 -96.3822
       6 -96.4342       7 -96.3581       8 -96.3521       9 -82.2131      10 -82.2097
      11 -82.2233      12 -82.2102      13 -98.1834      14 -98.3713      15 -98.4949
      16 -98.1564      17 -98.3120      18 -98.2612      19 -98.5192      20 -98.1705
      21 -98.1988      22 -98.1655      23 -98.3501      24 -98.3033      25 -98.2821
      26 -98.2500      27 -98.1711      28 -98.1786      29 -98.1764      30 -98.3121
      31 -98.1985      32 -98.4997      33 -98.2012      34 -98.4942      35 -98.2425
      36 -98.2730      37 -96.6440      38 -96.5033      39 -96.4970      40 -96.2764
```

| Site | Energy at the core (eV) | Below the element's mean (eV) | Madelung potential of the Bader charges (V) | Of the nominal charges (V) |
| --- | --- | --- | --- | --- |
| Li1 | -43.571 | -0.04 | -5.75 | -7.70 |
| Li2 | -43.667 | +0.05 | -5.67 | -7.45 |
| Li3 | -43.599 | -0.01 | -5.70 | -7.87 |
| Li4 | -43.614 | 0.00 | -5.71 | -7.85 |
| In1 | -82.213 | 0.00 | -7.08 | -18.52 |
| In2 | -82.210 | 0.00 | -7.17 | -18.34 |
| In3 | -82.223 | +0.01 | -7.19 | -18.72 |
| In4 | -82.210 | 0.00 | -7.17 | -18.57 |
| Ag1 | -96.382 | 0.00 | -2.58 | -5.68 |
| Ag2 | -96.434 | +0.05 | -2.45 | -4.85 |
| Ag3 | -96.358 | -0.02 | -2.49 | -5.99 |
| Ag4 | -96.352 | -0.03 | -2.51 | -6.02 |
| Au1 | -96.644 | +0.16 | -0.05 | -4.68 |
| Au2 | -96.503 | +0.02 | +0.15 | -5.66 |
| Au3 | -96.497 | +0.02 | +0.12 | -5.73 |
| Au4 | -96.276 | -0.20 | +0.64 | -7.49 |
| I1 | -98.183 | -0.10 | +4.64 | +8.61 |
| I2 | -98.371 | +0.09 | +2.11 | +7.27 |
| I3 | -98.495 | +0.21 | +0.49 | +7.66 |
| I4 | -98.156 | -0.13 | +4.67 | +8.66 |
| I5 | -98.312 | +0.03 | +3.07 | +8.76 |
| I6 | -98.261 | -0.02 | +3.04 | +8.95 |
| I7 | -98.519 | +0.24 | +0.45 | +7.26 |
| I8 | -98.171 | -0.11 | +4.58 | +8.67 |
| I9 | -98.199 | -0.08 | +4.60 | +8.41 |
| I10 | -98.165 | -0.12 | +4.66 | +8.75 |
| I11 | -98.350 | +0.07 | +2.13 | +7.09 |
| I12 | -98.303 | +0.02 | +2.95 | +8.99 |
| I13 | -98.282 | 0.00 | +3.12 | +8.74 |
| I14 | -98.250 | -0.03 | +3.42 | +6.48 |
| I15 | -98.171 | -0.11 | +4.55 | +8.60 |
| I16 | -98.179 | -0.10 | +4.45 | +8.56 |
| I17 | -98.176 | -0.11 | +4.60 | +8.51 |
| I18 | -98.312 | +0.03 | +2.96 | +8.74 |
| I19 | -98.198 | -0.08 | +4.39 | +8.17 |
| I20 | -98.500 | +0.22 | +0.59 | +7.11 |
| I21 | -98.201 | -0.08 | +4.39 | +8.14 |
| I22 | -98.494 | +0.21 | +0.57 | +7.09 |
| I23 | -98.243 | -0.04 | +3.36 | +6.47 |
| I24 | -98.273 | -0.01 | +3.09 | +8.71 |

The Madelung potentials are Ewald sums over point charges at the other nuclei. A higher one binds electrons more tightly, but it leaves out the atom's own charge and the shapes of its neighbours, so it need not follow small shifts. Their energy, E = ½ Σ qV, is -1.13 eV per atom with the Bader charges and -6.17 with the nominal ones.

## Thermal expansion and heat capacity of polymorph F3

The phonons here are calculated in the learned interatomic potential that was used for the structure search.

A harmonic crystal doesn't expand. A real one does because its frequencies change with strain, so that straining it can lower the phonons' free energy at the cost of some elastic energy. Two routes are taken. The first expands to first order about the static structure, which gives every direction. The second finds the least of the free energy over several volumes, which also gives the bulk modulus against temperature, but it keeps the static shape of the cell at each volume. Neither includes the change of frequency that the phonons' own amplitudes bring.

Polymorph F3 is an ensemble of orderings. The values are for ordering F3-1 (P1, 40 atoms) and ordering F3-32 (P1, 40 atoms), which stand for 73% and 25% of its weight at 300 K, each for itself and for any uncalculated orderings that are assigned to it. Its values are their averages with those weights, scaled to add up to one, at every temperature, and a spread is their weighted standard deviation. Each is a periodic ordering, so disorder within a crystal isn't included.

### Ordering F3-1

The ordering (P1, 40 atoms) was taken from DFT and relaxed again in the learned potential, since phonons need a structure at rest in the forces that are used. Its volume went from 37.166 to 36.161 Å³ per atom, a change of −2.7%, and the furthest that an atom moved within the cell was 0.113 Å. The conventional cell is then a = 6.054, b = 7.572 and c = 34.328 Å, with α = 93.4°, β = 90.4° and γ = 112.9°.

The force constants come from moving each of the 40 atoms of the primitive cell by ±0.02 Å along three axes, in a supercell of 320 atoms whose shortest repeat is 18.4 Å. On a mesh of 14×12×2 wave vectors, which avoids Γ, the frequencies reach 9.76 THz and average 3.01 THz. The lowest is 0.06 THz, so none is imaginary.

The mesh's modes are spread as follows, per atom of the crystal. Each mode is divided among the elements by their shares of its kinetic energy.

| Frequency (THz) | All | Li | Ag | In | I | Au |
| --- | --- | --- | --- | --- | --- | --- |
| 0.00 to 0.33 | 0.0149 | 0.0001 | 0.0015 | 0.0014 | 0.0093 | 0.0026 |
| 0.33 to 0.65 | 0.1680 | 0.0008 | 0.0199 | 0.0114 | 0.1009 | 0.0350 |
| 0.65 to 0.98 | 0.4073 | 0.0019 | 0.0519 | 0.0316 | 0.2489 | 0.0731 |
| 0.98 to 1.30 | 0.4222 | 0.0019 | 0.0433 | 0.0268 | 0.2843 | 0.0659 |
| 1.30 to 1.63 | 0.3305 | 0.0034 | 0.0305 | 0.0182 | 0.2192 | 0.0593 |
| 1.63 to 1.95 | 0.2179 | 0.0018 | 0.0089 | 0.0312 | 0.1695 | 0.0065 |
| 1.95 to 2.28 | 0.1220 | 0.0005 | 0.0131 | 0.0044 | 0.1028 | 0.0011 |
| 2.28 to 2.60 | 0.0979 | 0.0002 | 0.0180 | 0.0008 | 0.0774 | 0.0016 |
| 2.60 to 2.93 | 0.1443 | 0.0002 | 0.0408 | 0.0011 | 0.1016 | 0.0008 |
| 2.93 to 3.25 | 0.0750 | 0.0000 | 0.0182 | 0.0004 | 0.0558 | 0.0005 |
| 3.58 to 3.90 | 0.1000 | 0.0000 | 0.0485 | 0.0003 | 0.0502 | 0.0010 |
| 3.90 to 4.23 | 0.1000 | 0.0001 | 0.0017 | 0.0000 | 0.0981 | 0.0000 |
| 4.56 to 4.88 | 0.1000 | 0.0002 | 0.0028 | 0.0001 | 0.0969 | 0.0001 |
| 5.21 to 5.53 | 0.1560 | 0.0011 | 0.0001 | 0.0852 | 0.0695 | 0.0001 |
| 5.53 to 5.86 | 0.0896 | 0.0005 | 0.0001 | 0.0519 | 0.0370 | 0.0002 |
| 5.86 to 6.18 | 0.1253 | 0.0007 | 0.0005 | 0.0329 | 0.0545 | 0.0367 |
| 6.18 to 6.51 | 0.0292 | 0.0004 | 0.0000 | 0.0002 | 0.0132 | 0.0153 |
| 6.83 to 7.16 | 0.0250 | 0.0239 | 0.0000 | 0.0002 | 0.0009 | 0.0000 |
| 7.16 to 7.48 | 0.0128 | 0.0119 | 0.0000 | 0.0001 | 0.0007 | 0.0001 |
| 7.48 to 7.81 | 0.0229 | 0.0215 | 0.0000 | 0.0002 | 0.0011 | 0.0001 |
| 7.81 to 8.13 | 0.0125 | 0.0118 | 0.0000 | 0.0001 | 0.0005 | 0.0000 |
| 8.13 to 8.46 | 0.0426 | 0.0407 | 0.0000 | 0.0004 | 0.0014 | 0.0000 |
| 8.46 to 8.79 | 0.0565 | 0.0542 | 0.0000 | 0.0005 | 0.0018 | 0.0000 |
| 8.79 to 9.11 | 0.0277 | 0.0266 | 0.0000 | 0.0002 | 0.0010 | 0.0000 |
| 9.11 to 9.44 | 0.0446 | 0.0429 | 0.0000 | 0.0002 | 0.0015 | 0.0001 |
| 9.44 to 9.76 | 0.0554 | 0.0530 | 0.0000 | 0.0003 | 0.0020 | 0.0000 |

#### Heat capacity and entropy

With x = hν/kT, a mode adds k·x²eˣ/(eˣ − 1)² to the heat capacity, k[x/(eˣ − 1) − ln(1 − e⁻ˣ)] to the entropy, and hν/2 + kT ln(1 − e⁻ˣ) to the free energy. These are averaged over the mesh, and given per atom. The mean square frequency is 15.31 THz², which corresponds to a Debye temperature of (h/k)·√(5⟨ν²⟩/3) = 242 K.

| T (K) | Free energy (meV) | Energy (meV) | Entropy (k) | Cv (k) | Cv (J/(g K)) |
| --- | --- | --- | --- | --- | --- |
| 0 | 18.65 | 18.65 | 0.0000 | 0.0000 | 0.0000 |
| 30 | 17.68 | 20.26 | 0.9975 | 1.3302 | 0.0931 |
| 40 | 16.64 | 21.54 | 1.4206 | 1.6098 | 0.1127 |
| 50 | 15.25 | 23.02 | 1.8036 | 1.8221 | 0.1275 |
| 75 | 10.45 | 27.38 | 2.6187 | 2.1940 | 0.1535 |
| 100 | 4.07 | 32.37 | 3.2846 | 2.4296 | 0.1700 |
| 125 | −3.62 | 37.79 | 3.8444 | 2.5831 | 0.1808 |
| 150 | −12.44 | 43.47 | 4.3250 | 2.6857 | 0.1880 |
| 200 | −32.85 | 55.33 | 5.1162 | 2.8064 | 0.1964 |
| 250 | −56.30 | 67.57 | 5.7499 | 2.8702 | 0.2009 |
| 300 | −82.24 | 80.03 | 6.2768 | 2.9074 | 0.2035 |
| 350 | −110.28 | 92.61 | 6.7269 | 2.9308 | 0.2051 |
| 400 | −140.13 | 105.27 | 7.1193 | 2.9463 | 0.2062 |
| 450 | −171.57 | 117.99 | 7.4670 | 2.9572 | 0.2070 |
| 500 | −204.42 | 130.75 | 7.7790 | 2.9651 | 0.2075 |
| 600 | −273.86 | 156.35 | 8.3206 | 2.9754 | 0.2082 |
| 700 | −347.59 | 182.02 | 8.7798 | 2.9818 | 0.2087 |
| 800 | −425.00 | 207.73 | 9.1782 | 2.9859 | 0.2090 |
| 900 | −505.64 | 233.48 | 9.5301 | 2.9887 | 0.2092 |
| 1000 | −589.14 | 259.24 | 9.8451 | 2.9908 | 0.2093 |

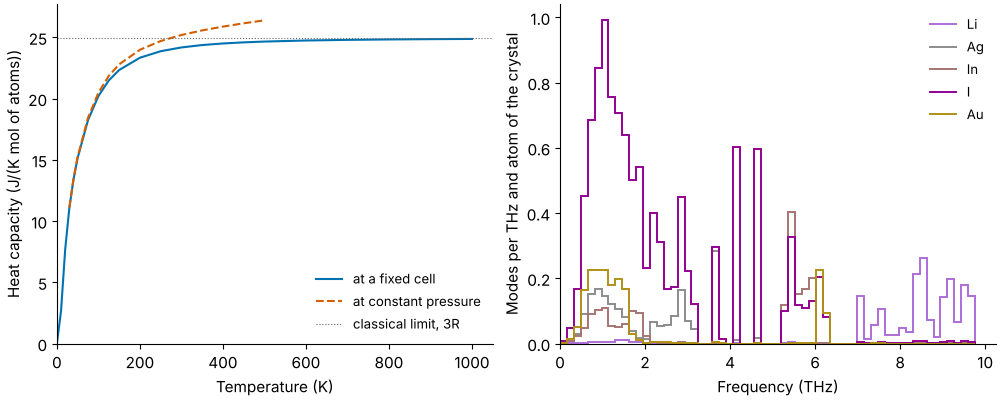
The lattice's heat capacity in ordering F3-1 (left), and the density of the phonons from which it comes, divided among the elements by their shares of each mode's kinetic energy (right). The curve at constant pressure ends before the strain from warming passes 1.7% in the mean or 3% in one direction.

#### Stiffness

The cell was strained by ±0.6% in each of the six Voigt directions, with shears as engineering strains, and its atoms were relaxed each time. x, y and z are the Cartesian axes in which the conventional cell's unit vectors are a = (1.000, 0.000, 0.000), b = (−0.389, 0.921, 0.000), c = (−0.007, −0.068, 0.998). Stresses are in GPa, and positive in tension.

| Strain | xx | yy | zz | yz | xz | xy | Energy (meV/atom) | Largest shift (Å) |
| --- | --- | --- | --- | --- | --- | --- | --- | --- |
| +xx | 0.098 | 0.066 | 0.068 | −0.003 | 0.003 | 0.000 | 0.067 | 0.013 |
| −xx | −0.102 | −0.071 | −0.071 | 0.003 | −0.004 | 0.000 | 0.069 | 0.013 |
| +yy | 0.066 | 0.099 | 0.045 | −0.006 | 0.000 | −0.001 | 0.068 | 0.013 |
| −yy | −0.071 | −0.107 | −0.047 | 0.008 | 0.000 | 0.001 | 0.071 | 0.013 |
| +zz | 0.068 | 0.045 | 0.111 | 0.003 | 0.001 | 0.002 | 0.076 | 0.013 |
| −zz | −0.072 | −0.048 | −0.119 | −0.004 | 0.000 | −0.001 | 0.080 | 0.014 |
| +yz | −0.003 | −0.007 | 0.003 | 0.032 | −0.001 | 0.000 | 0.022 | 0.007 |
| −yz | 0.002 | 0.007 | −0.004 | −0.032 | 0.001 | 0.000 | 0.022 | 0.007 |
| +xz | 0.003 | −0.001 | 0.000 | −0.001 | 0.052 | 0.005 | 0.035 | 0.014 |
| −xz | −0.005 | 0.000 | −0.001 | 0.001 | −0.052 | −0.004 | 0.035 | 0.013 |
| +xy | −0.001 | −0.002 | 0.001 | 0.000 | 0.004 | 0.051 | 0.035 | 0.012 |
| −xy | −0.001 | 0.000 | −0.002 | 0.000 | −0.005 | −0.051 | 0.035 | 0.012 |

Each column of the stiffness is the difference between two such stresses over 0.012. So C₁₁ = (0.098 − (−0.102))/0.012 = 16.7 GPa. Making the matrix symmetric and giving it the relaxed structure's symmetry changes no entry by more than 0.1 GPa.

| C (GPa) | xx | yy | zz | yz | xz | xy |
| --- | --- | --- | --- | --- | --- | --- |
| xx | 16.7 | 11.4 | 11.6 | −0.4 | 0.6 | 0.0 |
| yy | 11.4 | 17.1 | 7.7 | −1.2 | 0.0 | −0.1 |
| zz | 11.6 | 7.7 | 19.2 | 0.6 | 0.1 | 0.3 |
| yz | −0.4 | −1.2 | 0.6 | 5.3 | −0.2 | 0.0 |
| xz | 0.6 | 0.0 | 0.1 | −0.2 | 8.6 | 0.7 |
| xy | 0.0 | −0.1 | 0.3 | 0.0 | 0.7 | 8.5 |

Its least eigenvalue is 4.3 GPa, so it resists every strain. Its inverse is the compliance S, and one over the sum of S's upper left nine entries is the static bulk modulus under even pressure, 12.6 GPa.

#### Grüneisen parameters

The force constants were calculated again in each of the twelve strained cells. A mode with eigenvector e and angular frequency ω then has γᵢ = −⟨e|∂D/∂εᵢ|e⟩/(2ω²) = −∂ln ω/∂εᵢ, where D is the dynamical matrix, and its volume parameter is the mean of γ along x, y and z. The optical modes at Γ are these. Modes within 0.005 THz share their mean. No separate long-range electric term is added to the phonons, so the splitting of longitudinal from transverse optical modes is missing at Γ and rough near it.

| Mode | THz | Mostly | γ xx | γ yy | γ zz | γ volume |
| --- | --- | --- | --- | --- | --- | --- |
| 4 | 0.27 | I 59% | 2.19 | 1.99 | 1.66 | 1.94 |
| 5 | 0.29 | I 68% | 2.64 | 2.24 | 2.02 | 2.30 |
| 6 | 0.35 | I 63% | 2.54 | 2.45 | 1.82 | 2.27 |
| 7 | 0.37 | I 62% | 3.22 | 2.62 | 2.07 | 2.64 |
| 8 | 0.50 | I 58% | 2.32 | 1.93 | 5.14 | 3.13 |
| 9 | 0.53 | I 67% | 2.51 | 2.34 | 3.09 | 2.64 |
| 10 | 0.53 | I 60% | 2.51 | 2.34 | 3.09 | 2.64 |
| 11 | 0.55 | I 67% | 2.42 | 1.88 | 4.27 | 2.86 |
| 12 | 0.66 | I 58% | 3.12 | 3.12 | 1.28 | 2.51 |
| 13 | 0.69 | I 60% | 3.03 | 2.48 | 1.90 | 2.47 |
| 14 | 0.72 | I 62% | 2.56 | 2.55 | 1.76 | 2.29 |
| 15 | 0.73 | I 62% | 2.34 | 2.51 | 1.31 | 2.05 |
| 16 | 0.82 | I 55% | 2.84 | 2.78 | 1.32 | 2.31 |
| 17 | 0.85 | I 57% | 2.95 | 3.27 | 1.74 | 2.65 |
| 18 | 0.86 | I 57% | 2.95 | 3.27 | 1.74 | 2.65 |
| 19 | 0.88 | I 68% | 2.57 | 3.68 | 1.55 | 2.60 |
| 20 | 0.89 | I 67% | 2.45 | 2.60 | 3.15 | 2.73 |
| 21 | 0.90 | I 52% | 1.91 | 1.98 | 3.29 | 2.39 |
| 22 | 0.94 | I 67% | 1.90 | 1.75 | 2.15 | 1.94 |
| 23 | 0.96 | I 57% | 1.81 | 1.80 | 1.93 | 1.85 |
| 24 | 1.01 | I 72% | 1.70 | 2.05 | 2.20 | 1.98 |
| 25 | 1.04 | I 66% | 2.10 | 2.50 | 1.42 | 2.01 |
| 26 | 1.05 | I 62% | 2.14 | 2.44 | 0.60 | 1.73 |
| 27 | 1.05 | I 58% | 1.53 | 1.39 | 1.76 | 1.56 |
| 28 | 1.06 | I 46% | 1.20 | 2.25 | 0.73 | 1.40 |
| 29 | 1.10 | I 69% | 2.47 | 1.48 | 1.48 | 1.81 |
| 30 | 1.12 | I 56% | 1.87 | 1.59 | 1.44 | 1.64 |
| 31 | 1.16 | I 65% | 2.55 | 1.86 | 2.86 | 2.42 |
| 32 | 1.16 | I 60% | 2.55 | 1.86 | 2.86 | 2.42 |
| 33 | 1.19 | I 87% | 1.74 | 1.98 | 2.00 | 1.91 |
| 34 | 1.21 | I 72% | 2.26 | 1.86 | 1.65 | 1.92 |
| 35 | 1.22 | Au 44% | 0.34 | 0.80 | −0.65 | 0.16 |
| 36 | 1.24 | I 50% | 2.84 | 2.02 | 0.55 | 1.80 |
| 37 | 1.27 | I 79% | 2.34 | 1.73 | 1.91 | 1.99 |
| 38 | 1.30 | I 77% | 2.81 | 1.88 | 2.18 | 2.29 |
| 39 | 1.35 | I 86% | 2.01 | 1.21 | 1.56 | 1.60 |
| 40 | 1.35 | I 82% | 2.01 | 1.21 | 1.56 | 1.60 |
| 41 | 1.38 | Au 52% | 0.86 | 0.79 | 1.44 | 1.03 |
| 42 | 1.40 | I 47% | 2.11 | 1.63 | −0.14 | 1.20 |
| 43 | 1.45 | I 67% | 1.45 | 1.05 | 0.86 | 1.12 |
| 44 | 1.46 | I 62% | 0.95 | 0.74 | 1.33 | 1.01 |
| 45 | 1.48 | I 66% | 1.04 | 0.76 | 0.96 | 0.92 |
| 46 | 1.50 | I 70% | 1.09 | 0.81 | 0.63 | 0.84 |
| 47 | 1.50 | I 64% | 1.08 | 1.34 | 0.49 | 0.97 |
| 48 | 1.52 | I 71% | 1.82 | 1.35 | 0.76 | 1.31 |
| 49 | 1.54 | I 74% | 1.82 | 1.02 | 0.71 | 1.18 |
| 50 | 1.58 | I 69% | 1.26 | 1.03 | 0.43 | 0.91 |
| 51 | 1.59 | I 72% | 1.59 | 0.98 | 0.85 | 1.14 |
| 52 | 1.60 | I 75% | 1.59 | 0.98 | 0.85 | 1.14 |
| 53 | 1.61 | I 80% | 1.77 | 0.90 | 0.84 | 1.17 |
| 54 | 1.62 | I 71% | 0.45 | 0.59 | 0.40 | 0.48 |
| 55 | 1.63 | I 72% | 1.95 | 1.11 | 0.98 | 1.35 |
| 56 | 1.65 | I 79% | 1.26 | 0.65 | 0.82 | 0.91 |
| 57 | 1.71 | I 76% | 0.91 | 0.52 | 0.47 | 0.63 |
| 58 | 1.74 | I 71% | 0.55 | 0.87 | 0.20 | 0.54 |
| 59 | 1.75 | I 75% | 0.56 | 0.67 | 0.72 | 0.65 |
| 60 | 1.76 | I 74% | 0.61 | 0.55 | 0.74 | 0.63 |
| 61 | 1.79 | I 75% | 0.56 | 0.73 | 0.59 | 0.63 |
| 62 | 1.83 | I 86% | 0.53 | 0.77 | 0.67 | 0.66 |
| 63 | 1.88 | I 83% | 0.44 | 0.80 | 0.93 | 0.72 |
| 64 | 1.91 | I 90% | 0.73 | 1.05 | 0.76 | 0.85 |
| 65 | 2.21 | I 93% | 1.12 | 1.14 | 1.01 | 1.09 |
| 66 | 2.24 | I 95% | 1.08 | 1.17 | 1.16 | 1.13 |
| 67 | 2.26 | I 72% | 0.83 | 1.19 | −0.37 | 0.55 |
| 68 | 2.31 | I 76% | 0.12 | 0.76 | −0.28 | 0.20 |
| 69 | 2.33 | I 98% | 0.99 | 1.30 | 1.21 | 1.17 |
| 70 | 2.41 | I 84% | 0.88 | 1.19 | 1.28 | 1.11 |
| 71 | 2.44 | I 75% | 0.80 | 1.29 | 1.35 | 1.15 |
| 72 | 2.61 | I 58% | 0.33 | 1.06 | 1.28 | 0.89 |
| 73 | 2.73 | I 72% | 1.64 | 1.53 | 0.66 | 1.28 |
| 74 | 2.76 | I 77% | 1.94 | 1.24 | 1.08 | 1.42 |
| 75 | 2.79 | I 81% | 1.78 | 1.21 | 1.17 | 1.39 |
| 76 | 2.80 | I 70% | 1.96 | 1.40 | 1.14 | 1.50 |
| 77 | 2.90 | I 68% | 0.63 | 0.76 | 1.18 | 0.86 |
| 78 | 2.96 | I 74% | 1.07 | 0.98 | 0.82 | 0.96 |
| 79 | 3.07 | I 74% | 1.07 | 0.90 | 1.07 | 1.01 |
| 80 | 3.13 | I 66% | 0.33 | 0.64 | 1.42 | 0.80 |
| 81 | 3.61 | I 50% | −0.35 | 0.41 | 1.10 | 0.39 |
| 82 | 3.70 | Ag 51% | 0.44 | 0.81 | 1.09 | 0.78 |
| 83 | 3.72 | I 52% | 0.32 | 0.84 | 1.14 | 0.77 |
| 84 | 3.75 | Ag 50% | 0.52 | 0.89 | 1.12 | 0.84 |
| 85 | 4.08 | I 99% | 0.35 | 0.41 | 0.37 | 0.38 |
| 86 | 4.10 | I 99% | 0.36 | 0.36 | 0.32 | 0.35 |
| 87 | 4.10 | I 99% | 0.36 | 0.36 | 0.32 | 0.35 |
| 88 | 4.11 | I 100% | 0.39 | 0.40 | 0.38 | 0.39 |
| 89 | 4.62 | I 97% | 0.55 | 0.29 | 0.30 | 0.38 |
| 90 | 4.66 | I 100% | 0.52 | 0.27 | 0.35 | 0.38 |
| 91 | 4.67 | I 95% | 0.54 | 0.37 | 0.31 | 0.41 |
| 92 | 4.70 | I 96% | 0.58 | 0.37 | 0.37 | 0.44 |
| 93 | 5.29 | In 53% | −0.02 | 0.47 | 0.41 | 0.29 |
| 94 | 5.31 | In 53% | 0.03 | 0.45 | 0.38 | 0.29 |
| 95 | 5.32 | In 53% | 0.01 | 0.45 | 0.40 | 0.29 |
| 96 | 5.35 | In 53% | 0.02 | 0.48 | 0.47 | 0.32 |
| 97 | 5.46 | In 55% | 0.44 | 0.32 | 0.01 | 0.25 |
| 98 | 5.61 | In 57% | 0.48 | 0.25 | 0.13 | 0.29 |
| 99 | 5.64 | In 57% | 0.48 | 0.23 | 0.14 | 0.28 |
| 100 | 5.66 | In 57% | 0.44 | 0.26 | 0.10 | 0.26 |
| 101 | 5.79 | In 59% | 0.57 | 0.29 | 0.53 | 0.46 |
| 102 | 5.84 | In 60% | 0.50 | 0.30 | 0.37 | 0.39 |
| 103 | 5.88 | In 60% | 0.46 | 0.30 | 0.31 | 0.36 |
| 104 | 5.91 | In 59% | 0.49 | 0.31 | 0.36 | 0.39 |
| 105 | 6.10 | Au 51% | 0.50 | 0.26 | 0.22 | 0.33 |
| 106 | 6.14 | Au 51% | 0.45 | 0.28 | 0.16 | 0.29 |
| 107 | 6.17 | Au 52% | 0.41 | 0.26 | 0.21 | 0.29 |
| 108 | 6.20 | Au 53% | 0.38 | 0.25 | 0.28 | 0.30 |
| 109 | 7.04 | Li 96% | 0.37 | 1.01 | 1.67 | 1.01 |
| 110 | 7.29 | Li 93% | 0.09 | 1.04 | 1.32 | 0.82 |
| 111 | 7.52 | Li 92% | 0.13 | 0.90 | 1.63 | 0.89 |
| 112 | 8.31 | Li 95% | 0.71 | 1.10 | 2.01 | 1.27 |
| 113 | 8.52 | Li 96% | 1.28 | 0.69 | 0.83 | 0.93 |
| 114 | 8.70 | Li 97% | 1.32 | 0.64 | 0.95 | 0.97 |
| 115 | 8.86 | Li 97% | 1.57 | 0.67 | 0.90 | 1.05 |
| 116 | 8.94 | Li 96% | 1.42 | 1.03 | 1.78 | 1.41 |
| 117 | 9.23 | Li 96% | 1.16 | 0.97 | 1.32 | 1.15 |
| 118 | 9.42 | Li 96% | 1.29 | 0.90 | 1.33 | 1.17 |
| 119 | 9.50 | Li 97% | 1.20 | 0.86 | 1.15 | 1.07 |
| 120 | 9.63 | Li 95% | 1.67 | 1.01 | 1.68 | 1.45 |

Over the whole mesh, with the branches numbered by frequency at each wave vector:

| Branch | Range (THz) | Mean γ | Its standard deviation | Heat capacity at 300 K (k) | Mostly |
| --- | --- | --- | --- | --- | --- |
| 1 | 0.06 to 0.57 | 1.79 | 1.00 | 0.982 | I 61% |
| 2 | 0.10 to 0.60 | 2.04 | 0.69 | 1.000 | I 61% |
| 3 | 0.20 to 0.63 | 2.13 | 0.64 | 0.999 | I 61% |
| 4 | 0.22 to 0.65 | 2.10 | 0.61 | 0.999 | I 60% |
| 5 | 0.25 to 0.66 | 2.19 | 0.68 | 0.999 | I 60% |
| 6 | 0.34 to 0.68 | 2.25 | 0.58 | 0.999 | I 59% |
| 7 | 0.40 to 0.70 | 2.25 | 0.54 | 0.999 | I 60% |
| 8 | 0.44 to 0.71 | 2.29 | 0.53 | 0.999 | I 60% |
| 9 | 0.48 to 0.73 | 2.30 | 0.48 | 0.999 | I 59% |
| 10 | 0.55 to 0.75 | 2.27 | 0.53 | 0.999 | I 58% |
| 11 | 0.60 to 0.76 | 2.29 | 0.48 | 0.999 | I 58% |
| 12 | 0.65 to 0.79 | 2.20 | 0.50 | 0.999 | I 59% |
| 13 | 0.68 to 0.80 | 2.24 | 0.45 | 0.999 | I 60% |
| 14 | 0.71 to 0.82 | 2.23 | 0.39 | 0.999 | I 60% |
| 15 | 0.75 to 0.85 | 2.27 | 0.37 | 0.999 | I 60% |
| 16 | 0.79 to 0.86 | 2.24 | 0.39 | 0.999 | I 60% |
| 17 | 0.81 to 0.87 | 2.29 | 0.42 | 0.998 | I 60% |
| 18 | 0.84 to 0.89 | 2.28 | 0.40 | 0.998 | I 61% |
| 19 | 0.85 to 0.92 | 2.13 | 0.30 | 0.998 | I 61% |
| 20 | 0.88 to 0.94 | 2.11 | 0.28 | 0.998 | I 63% |
| 21 | 0.89 to 0.95 | 2.10 | 0.22 | 0.998 | I 64% |
| 22 | 0.91 to 0.96 | 2.04 | 0.23 | 0.998 | I 66% |
| 23 | 0.92 to 0.98 | 1.98 | 0.19 | 0.998 | I 65% |
| 24 | 0.94 to 1.01 | 1.96 | 0.22 | 0.998 | I 66% |
| 25 | 0.96 to 1.03 | 1.93 | 0.20 | 0.998 | I 66% |
| 26 | 0.97 to 1.05 | 1.87 | 0.24 | 0.998 | I 66% |
| 27 | 0.99 to 1.06 | 1.85 | 0.20 | 0.998 | I 67% |
| 28 | 1.01 to 1.07 | 1.82 | 0.21 | 0.998 | I 67% |
| 29 | 1.03 to 1.10 | 1.80 | 0.24 | 0.998 | I 67% |
| 30 | 1.05 to 1.12 | 1.74 | 0.26 | 0.998 | I 66% |
| 31 | 1.06 to 1.15 | 1.80 | 0.27 | 0.997 | I 67% |
| 32 | 1.07 to 1.16 | 1.72 | 0.23 | 0.997 | I 67% |
| 33 | 1.10 to 1.18 | 1.70 | 0.19 | 0.997 | I 71% |
| 34 | 1.11 to 1.21 | 1.69 | 0.20 | 0.997 | I 72% |
| 35 | 1.13 to 1.23 | 1.61 | 0.34 | 0.997 | I 70% |
| 36 | 1.15 to 1.24 | 1.64 | 0.29 | 0.997 | I 68% |
| 37 | 1.16 to 1.27 | 1.49 | 0.34 | 0.997 | I 69% |
| 38 | 1.18 to 1.30 | 1.35 | 0.40 | 0.997 | I 65% |
| 39 | 1.20 to 1.34 | 1.32 | 0.32 | 0.997 | I 66% |
| 40 | 1.22 to 1.35 | 1.16 | 0.25 | 0.996 | I 68% |
| 41 | 1.24 to 1.38 | 1.16 | 0.20 | 0.996 | I 59% |
| 42 | 1.26 to 1.41 | 1.19 | 0.23 | 0.996 | I 58% |
| 43 | 1.27 to 1.45 | 1.21 | 0.29 | 0.996 | I 67% |
| 44 | 1.30 to 1.46 | 1.25 | 0.27 | 0.996 | I 64% |
| 45 | 1.31 to 1.48 | 1.29 | 0.28 | 0.996 | I 68% |
| 46 | 1.34 to 1.50 | 1.34 | 0.31 | 0.996 | I 71% |
| 47 | 1.37 to 1.51 | 1.38 | 0.25 | 0.996 | I 68% |
| 48 | 1.39 to 1.53 | 1.35 | 0.26 | 0.995 | I 69% |
| 49 | 1.41 to 1.55 | 1.28 | 0.24 | 0.995 | I 68% |
| 50 | 1.44 to 1.58 | 1.29 | 0.24 | 0.995 | I 72% |
| 51 | 1.46 to 1.60 | 1.41 | 0.27 | 0.995 | I 66% |
| 52 | 1.51 to 1.61 | 1.22 | 0.25 | 0.995 | I 62% |
| 53 | 1.54 to 1.63 | 1.19 | 0.22 | 0.995 | I 70% |
| 54 | 1.59 to 1.64 | 1.04 | 0.16 | 0.994 | I 64% |
| 55 | 1.62 to 1.68 | 0.96 | 0.14 | 0.994 | I 71% |
| 56 | 1.66 to 1.75 | 0.89 | 0.14 | 0.994 | I 76% |
| 57 | 1.69 to 1.80 | 0.68 | 0.06 | 0.994 | I 75% |
| 58 | 1.73 to 1.82 | 0.62 | 0.08 | 0.993 | I 77% |
| 59 | 1.75 to 1.84 | 0.64 | 0.08 | 0.993 | I 78% |
| 60 | 1.76 to 1.90 | 0.67 | 0.06 | 0.993 | I 79% |
| 61 | 1.79 to 1.91 | 0.72 | 0.07 | 0.993 | I 79% |
| 62 | 1.83 to 1.98 | 0.67 | 0.09 | 0.992 | I 86% |
| 63 | 1.85 to 2.02 | 0.70 | 0.09 | 0.992 | I 86% |
| 64 | 1.91 to 2.07 | 0.81 | 0.07 | 0.991 | I 89% |
| 65 | 2.07 to 2.21 | 0.88 | 0.23 | 0.990 | I 78% |
| 66 | 2.08 to 2.27 | 0.81 | 0.29 | 0.990 | I 79% |
| 67 | 2.23 to 2.31 | 0.97 | 0.17 | 0.989 | I 83% |
| 68 | 2.24 to 2.36 | 0.96 | 0.31 | 0.989 | I 89% |
| 69 | 2.33 to 2.44 | 1.10 | 0.14 | 0.988 | I 90% |
| 70 | 2.37 to 2.49 | 1.05 | 0.10 | 0.987 | I 69% |
| 71 | 2.42 to 2.59 | 1.03 | 0.07 | 0.987 | I 84% |
| 72 | 2.53 to 2.72 | 0.85 | 0.06 | 0.985 | I 58% |
| 73 | 2.73 to 2.78 | 1.31 | 0.04 | 0.984 | I 71% |
| 74 | 2.76 to 2.79 | 1.40 | 0.03 | 0.984 | I 74% |
| 75 | 2.78 to 2.81 | 1.38 | 0.04 | 0.984 | I 74% |
| 76 | 2.79 to 2.85 | 1.37 | 0.06 | 0.983 | I 74% |
| 77 | 2.89 to 2.93 | 0.78 | 0.03 | 0.982 | I 68% |
| 78 | 2.93 to 3.05 | 0.85 | 0.06 | 0.981 | I 79% |
| 79 | 3.03 to 3.10 | 0.85 | 0.09 | 0.980 | I 72% |
| 80 | 3.12 to 3.16 | 0.81 | 0.05 | 0.979 | I 72% |
| 81 | 3.59 to 3.63 | 0.54 | 0.09 | 0.973 | I 51% |
| 82 | 3.62 to 3.70 | 0.79 | 0.03 | 0.972 | I 51% |
| 83 | 3.68 to 3.72 | 0.61 | 0.14 | 0.971 | Ag 50% |
| 84 | 3.72 to 3.75 | 0.80 | 0.04 | 0.971 | I 50% |
| 85 | 4.07 to 4.09 | 0.38 | 0.01 | 0.965 | I 99% |
| 86 | 4.10 to 4.12 | 0.37 | 0.01 | 0.965 | I 98% |
| 87 | 4.10 to 4.13 | 0.39 | 0.02 | 0.965 | I 98% |
| 88 | 4.11 to 4.13 | 0.40 | 0.01 | 0.965 | I 97% |
| 89 | 4.58 to 4.62 | 0.36 | 0.01 | 0.956 | I 97% |
| 90 | 4.65 to 4.66 | 0.37 | 0.03 | 0.955 | I 99% |
| 91 | 4.65 to 4.67 | 0.39 | 0.03 | 0.955 | I 96% |
| 92 | 4.66 to 4.70 | 0.43 | 0.02 | 0.955 | I 96% |
| 93 | 5.30 to 5.42 | 0.29 | 0.01 | 0.941 | In 54% |
| 94 | 5.31 to 5.44 | 0.28 | 0.01 | 0.940 | In 54% |
| 95 | 5.32 to 5.45 | 0.28 | 0.01 | 0.940 | In 54% |
| 96 | 5.35 to 5.46 | 0.29 | 0.02 | 0.940 | In 55% |
| 97 | 5.45 to 5.50 | 0.27 | 0.02 | 0.939 | In 55% |
| 98 | 5.46 to 5.60 | 0.25 | 0.02 | 0.938 | In 56% |
| 99 | 5.48 to 5.64 | 0.25 | 0.02 | 0.937 | In 56% |
| 100 | 5.52 to 5.68 | 0.26 | 0.01 | 0.936 | In 56% |
| 101 | 5.79 to 5.86 | 0.43 | 0.02 | 0.931 | In 60% |
| 102 | 5.83 to 5.89 | 0.40 | 0.02 | 0.930 | In 60% |
| 103 | 5.85 to 5.91 | 0.40 | 0.02 | 0.930 | In 60% |
| 104 | 5.89 to 5.95 | 0.43 | 0.04 | 0.929 | In 60% |
| 105 | 6.10 to 6.13 | 0.32 | 0.01 | 0.924 | Au 51% |
| 106 | 6.13 to 6.16 | 0.30 | 0.00 | 0.923 | Au 51% |
| 107 | 6.16 to 6.19 | 0.29 | 0.00 | 0.923 | Au 52% |
| 108 | 6.20 to 6.23 | 0.30 | 0.00 | 0.921 | Au 53% |
| 109 | 7.03 to 7.05 | 0.98 | 0.02 | 0.901 | Li 95% |
| 110 | 7.29 to 7.60 | 0.75 | 0.03 | 0.889 | Li 94% |
| 111 | 7.52 to 8.16 | 0.86 | 0.02 | 0.878 | Li 94% |
| 112 | 8.26 to 8.41 | 1.11 | 0.10 | 0.864 | Li 96% |
| 113 | 8.35 to 8.54 | 0.96 | 0.08 | 0.861 | Li 96% |
| 114 | 8.49 to 8.67 | 1.07 | 0.15 | 0.858 | Li 96% |
| 115 | 8.55 to 8.85 | 1.16 | 0.04 | 0.855 | Li 96% |
| 116 | 8.94 to 9.08 | 1.36 | 0.02 | 0.843 | Li 96% |
| 117 | 9.14 to 9.22 | 1.20 | 0.02 | 0.838 | Li 96% |
| 118 | 9.19 to 9.53 | 1.12 | 0.06 | 0.833 | Li 96% |
| 119 | 9.45 to 9.57 | 1.21 | 0.08 | 0.828 | Li 96% |
| 120 | 9.62 to 9.76 | 1.45 | 0.03 | 0.823 | Li 95% |

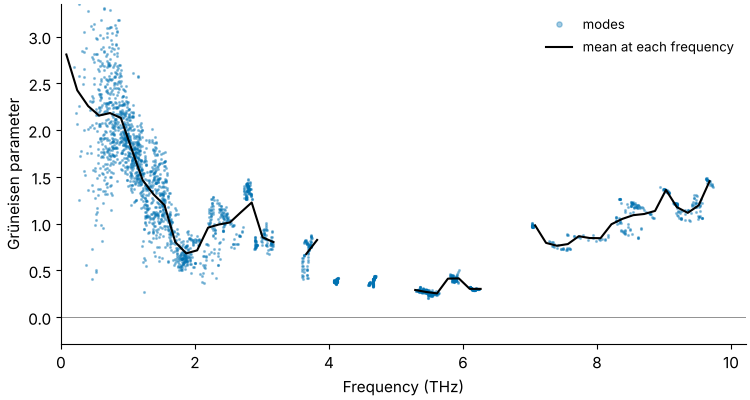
The volume Grüneisen parameters of 2,500 modes of ordering F3-1 picked at random from the mesh, of which 9 lie outside the plot. A positive one softens as the crystal swells. Modes with a negative one hold 0.0% of the heat capacity at 300 K.

#### Expansion to first order

Warming at a fixed cell builds up a thermal pressure, positive in compression, whose slope with temperature is Σ c·γᵢ/V over the modes, where c is a mode's heat capacity. Letting the cell yield turns that into α = S·Σ c·γ/V. At 300 K, Cv = 2.9074 k per atom and V = 36.161 Å³ per atom, so Cv/V = 1.1101 MPa/K.

| Direction | γ, weighted by heat capacity | Thermal pressure's slope (MPa/K) | α (10⁻⁶/K) |
| --- | --- | --- | --- |
| xx | 1.255 | 1.393 | 30.22 |
| yy | 1.287 | 1.429 | 49.43 |
| zz | 1.093 | 1.213 | 26.23 |
| yz | −0.189 | −0.209 | −28.54 |
| xz | 0.116 | 0.129 | 13.80 |
| xy | −0.141 | −0.156 | −19.48 |

The first three add up to a volume coefficient of 105.9×10⁻⁶/K, and the shears are engineering strains. The tensor's principal values are 18.9, 26.2, 60.8×10⁻⁶/K. Zero-point motion alone swells the static cell by 0.57% in volume. The heat capacity at constant pressure adds T·V·α·C·α, which is 0.1221 k per atom at 300 K.

| T (K) | γ = αBV/Cv | α along a (10⁻⁶/K) | along b | along c | α volume | Volume over the static one (%) | Cp (J/(K mol of atoms)) |
| --- | --- | --- | --- | --- | --- | --- | --- |
| 30 | 1.616 | 19.96 | 37.40 | 13.38 | 65.35 | 0.670 | 11.101 |
| 40 | 1.524 | 23.37 | 41.73 | 15.47 | 74.60 | 0.740 | 13.456 |
| 50 | 1.455 | 25.21 | 44.49 | 17.09 | 80.61 | 0.818 | 15.252 |
| 75 | 1.344 | 27.32 | 48.34 | 20.16 | 89.61 | 1.032 | 18.429 |
| 100 | 1.285 | 28.29 | 50.29 | 22.44 | 94.88 | 1.263 | 20.477 |
| 125 | 1.252 | 28.89 | 51.41 | 24.12 | 98.32 | 1.505 | 21.846 |
| 150 | 1.233 | 29.29 | 52.11 | 25.33 | 100.66 | 1.754 | 22.792 |
| 200 | 1.213 | 29.78 | 52.89 | 26.84 | 103.47 | 2.265 | 23.982 |
| 250 | 1.203 | 30.05 | 53.28 | 27.67 | 104.98 | 2.786 | 24.697 |
| 300 | 1.198 | 30.22 | 53.50 | 28.17 | 105.87 | 3.314 | 25.188 |
| 350 | 1.195 | 30.32 | 53.64 | 28.49 | 106.44 | 3.844 | 25.564 |
| 400 | 1.193 | 30.39 | 53.73 | 28.70 | 106.81 | 4.378 | 25.873 |
| 450 | 1.191 | 30.44 | 53.79 | 28.85 | 107.08 | 4.912 | 26.142 |
| 500 | 1.190 | 30.48 | 53.84 | 28.96 | 107.27 | 5.448 | 26.386 |

Under 30 K the mesh is too coarse for the few modes that count. By 600 K the strain from warming has passed 1.7% in the mean or 3% in one direction, and a theory of first order gives no value.

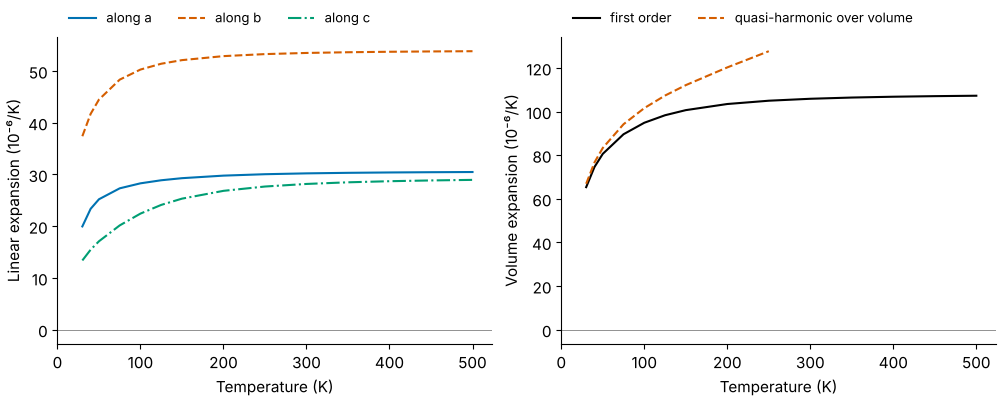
The coefficients of thermal expansion of ordering F3-1, along the conventional cell's axes to first order (left) and of its volume (right). The first-order curves end before the strain from warming passes 1.7% in the mean or 3% in one direction. The quasi-harmonic curve ends where its least free energy leaves the volumes in the fit, or at 1,000 K.

#### The quasi-harmonic approximation over volume

At each of these volumes the cell's shape and the atoms were relaxed in the static potential, and the phonons were calculated again. Energies are in meV per atom, the static one being measured from the static minimum.

| Change (%) | Volume (Å³/atom) | Static energy | Static pressure (GPa) | Lowest mode (THz) | Mean (THz) | Phonons' free energy at 0 K | 300 K | 600 K | 900 K | In the fit |
| --- | --- | --- | --- | --- | --- | --- | --- | --- | --- | --- |
| −3.5 | 34.896 | 1.94 | 0.518 | 0.07 | 3.104 | 19.26 | −79.00 | −267.48 | −496.10 | yes |
| −2.0 | 35.438 | 0.60 | 0.276 | 0.06 | 3.061 | 18.99 | −80.35 | −270.13 | −500.07 | yes |
| −1.0 | 35.800 | 0.14 | 0.132 | 0.06 | 3.033 | 18.82 | −81.29 | −271.98 | −502.84 | yes |
| 0.0 | 36.161 | 0.00 | 0.000 | 0.06 | 3.007 | 18.65 | −82.24 | −273.86 | −505.64 | yes |
| 1.0 | 36.523 | 0.14 | −0.120 | 0.05 | 2.981 | 18.49 | −83.16 | −275.66 | −508.33 | yes |
| 2.0 | 36.885 | 0.53 | −0.228 | 0.05 | 2.957 | 18.34 | −84.08 | −277.47 | −511.04 | yes |
| 3.5 | 37.427 | 1.55 | −0.370 | 0.03 | 2.924 | 18.14 | −85.37 | −280.01 | −514.82 | yes |
| 5.0 | 37.969 | 3.01 | −0.490 | 0.01 | 2.893 | 17.95 | −86.68 | −282.58 | −518.66 | no |
| 7.0 | 38.693 | 5.52 | −0.617 | 0.04i | 2.858 | 17.73 | −88.37 | −285.91 | −523.64 | no |
| 9.5 | 39.597 | 9.35 | −0.730 | 0.06i | 2.821 | 17.50 | −90.43 | −289.98 | −529.72 | no |

Modes that are imaginary or under 0.1 THz are left out of the sums, and take their entropy with them. So the fit uses the longest run of volumes round the static one in which a real lowest mode keeps a third of its frequency, the share that is left out changes by under 0.05%, the cell relaxed, and the results lie on smooth curves.

The static energy is fitted by a third-order Birch–Murnaghan curve, which gives the calculated pressures within 0.01 GPa, and the phonons' free energy by a parabola, which misses it at 300 K by at most 0.034 meV per atom. Their sum F is least at the equilibrium volume. There B = V·∂²F/∂V², α = (∂s/∂V)/B with s the entropy, and Cp = Cv + T·V·B·α².

| T (K) | Volume (Å³/atom) | B (GPa) | α volume (10⁻⁶/K) | The same to first order | Cp (J/(K mol of atoms)) |
| --- | --- | --- | --- | --- | --- |
| 0 | 36.3664 | 12.3 | 0.0 | 0.0 | 0.000 |
| 50 | 36.4594 | 11.9 | 83.3 | 80.6 | 15.294 |
| 75 | 36.5410 | 11.7 | 94.2 | 89.6 | 18.467 |
| 100 | 36.6303 | 11.4 | 101.6 | 94.9 | 20.517 |
| 125 | 36.7264 | 11.2 | 107.3 | 98.3 | 21.889 |
| 150 | 36.8271 | 10.9 | 112.1 | 100.7 | 22.840 |
| 200 | 37.0422 | 10.4 | 120.3 | 103.5 | 24.049 |
| 250 | 37.2726 | 9.8 | 127.7 | 105.0 | 24.804 |

By 300 K the least free energy has left the volumes in the fit, and no value is given.

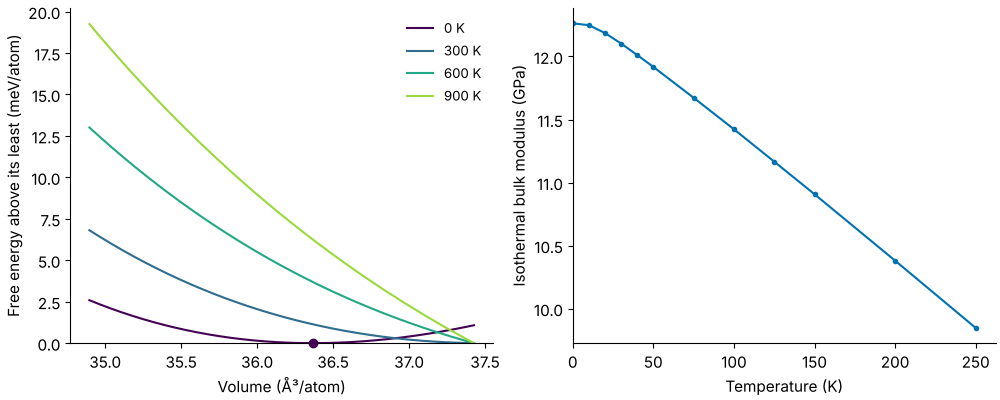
The fitted quasi-harmonic free energy of ordering F3-1 against volume, each curve measured from its own lowest value, with a dot on each minimum that lies inside the range (left). The bulk modulus is the curvature at the minimum (right).

#### Error bars

The first-order calculation was repeated with a supercell of 200 atoms, a mesh of 10×8×2 and strains of ±1.0%. Its lowest mode is 0.08i THz. At 300 K the two runs give the following.

| Run | α along a (10⁻⁶/K) | along b | along c | α volume | γ = αBV/Cv | Static B (GPa) | Cp (J/(K mol of atoms)) | Entropy (J/(K mol of atoms)) |
| --- | --- | --- | --- | --- | --- | --- | --- | --- |
| Main | 30.22 | 53.50 | 28.17 | 105.87 | 1.20 | 12.56 | 25.19 | 52.19 |
| Repeated | 15.29 | 60.14 | 33.67 | 106.06 | 1.20 | 12.57 | 25.19 | 52.18 |

The route over volume ends at 250 K, so the two theories' difference there is carried to 300 K in proportion to the temperature.

The potential was tested against r²SCAN+rVV10 in a cell of 40 atoms of ordering F3-1, at rest and with every atom moved at random by about 0.06 Å along each axis, one way and then the opposite way. The part of the forces that changes sign is harmonic, and the part that keeps its sign is anharmonic.

| Part | DFT's rms force (eV/Å) | The potential's over DFT's, by least squares | Rms miss |
| --- | --- | --- | --- |
| Harmonic | 0.4576 | 0.99 | 5% |
| Anharmonic | 0.0861 | 0.99 | 18% |

Scaling each set of constants to match DFT gives a further row. The expansion goes as the cubic constants over the square of the harmonic ones, γ as their plain ratio, B as the harmonic ones, and the entropy as −1.5R times their logarithm.

| Value | Source | Arithmetic | Change |
| --- | --- | --- | --- |
| Volume expansion, first order (10⁻⁶/K) | supercell, mesh and strain | 106.06 − 105.87 | 0.19 |
| Volume expansion, first order (10⁻⁶/K) | the two theories | (127.68 − 104.98) × 300/250 | 27.24 |
| Volume expansion, first order (10⁻⁶/K) | the overall force ratio to DFT | 105.87 × (0.99²/0.99 − 1) | −1.06 |
| Grüneisen parameter, αBV/Cv | supercell, mesh and strain | 1.20 − 1.20 | 0.00 |
| Grüneisen parameter, αBV/Cv | the two theories | 27.24 × 0.0113, which is BV/Cv in 10⁶ K | 0.31 |
| Grüneisen parameter, αBV/Cv | the overall force ratio to DFT | 1.20 × (0.99/0.99 − 1) | 0.00 |
| Cp (J/(K mol of atoms)) | supercell, mesh and strain | 25.19 − 25.19 | 0.00 |
| Cp (J/(K mol of atoms)) | the expansion's bar | 2 × 27.26/105.87 × 1.01, which is Cp − Cv | 0.52 |
| Vibrational entropy (J/(K mol of atoms)) | supercell, mesh and strain | 52.18 − 52.19 | −0.01 |
| Vibrational entropy (J/(K mol of atoms)) | the overall force ratio to DFT | 1.5R × ln 0.99 | −0.13 |
| Static bulk modulus (GPa) | supercell, mesh and strain | 12.57 − 12.56 | 0.01 |
| Static bulk modulus (GPa) | the overall force ratio to DFT | 12.56 × (1/0.99 − 1) | 0.13 |

A value's bar is the root of the sum of the squares of its changes, and at least one in the last place that is printed.

### Ordering F3-32

The ordering (P1, 40 atoms) was taken from DFT and relaxed again in the learned potential, since phonons need a structure at rest in the forces that are used. Its volume went from 36.994 to 36.234 Å³ per atom, a change of −2.1%, and the furthest that an atom moved within the cell was 0.137 Å. The conventional cell is then a = 6.075, b = 7.606 and c = 34.302 Å, with α = 86.2°, β = 90.0° and γ = 66.5°.

The force constants come from moving each of the 40 atoms of the primitive cell by ±0.02 Å along three axes, in a supercell of 320 atoms whose shortest repeat is 18.5 Å. On a mesh of 14×12×2 wave vectors, which avoids Γ, the frequencies reach 9.99 THz and average 3.00 THz. The lowest is 0.03 THz, so none is imaginary.

The mesh's modes are spread as follows, per atom of the crystal. Each mode is divided among the elements by their shares of its kinetic energy.

| Frequency (THz) | All | Li | Ag | In | I | Au |
| --- | --- | --- | --- | --- | --- | --- |
| 0.00 to 0.33 | 0.0174 | 0.0001 | 0.0017 | 0.0016 | 0.0109 | 0.0030 |
| 0.33 to 0.67 | 0.1993 | 0.0009 | 0.0261 | 0.0129 | 0.1186 | 0.0407 |
| 0.67 to 1.00 | 0.4216 | 0.0019 | 0.0548 | 0.0306 | 0.2597 | 0.0745 |
| 1.00 to 1.33 | 0.4418 | 0.0022 | 0.0465 | 0.0278 | 0.2816 | 0.0838 |
| 1.33 to 1.66 | 0.2957 | 0.0031 | 0.0255 | 0.0194 | 0.2106 | 0.0371 |
| 1.66 to 2.00 | 0.2022 | 0.0015 | 0.0064 | 0.0306 | 0.1599 | 0.0038 |
| 2.00 to 2.33 | 0.0914 | 0.0004 | 0.0112 | 0.0018 | 0.0770 | 0.0010 |
| 2.33 to 2.66 | 0.1208 | 0.0002 | 0.0199 | 0.0008 | 0.0986 | 0.0013 |
| 2.66 to 3.00 | 0.1116 | 0.0001 | 0.0296 | 0.0011 | 0.0806 | 0.0003 |
| 3.00 to 3.33 | 0.0982 | 0.0000 | 0.0258 | 0.0007 | 0.0711 | 0.0006 |
| 3.33 to 3.66 | 0.0179 | 0.0000 | 0.0083 | 0.0000 | 0.0095 | 0.0000 |
| 3.66 to 3.99 | 0.0821 | 0.0000 | 0.0391 | 0.0003 | 0.0420 | 0.0007 |
| 3.99 to 4.33 | 0.1000 | 0.0001 | 0.0023 | 0.0000 | 0.0975 | 0.0000 |
| 4.33 to 4.66 | 0.0405 | 0.0001 | 0.0005 | 0.0000 | 0.0398 | 0.0001 |
| 4.66 to 4.99 | 0.0595 | 0.0001 | 0.0016 | 0.0000 | 0.0578 | 0.0000 |
| 4.99 to 5.33 | 0.0079 | 0.0000 | 0.0000 | 0.0042 | 0.0036 | 0.0000 |
| 5.33 to 5.66 | 0.1905 | 0.0010 | 0.0002 | 0.1049 | 0.0842 | 0.0001 |
| 5.66 to 5.99 | 0.1016 | 0.0005 | 0.0001 | 0.0609 | 0.0397 | 0.0004 |
| 5.99 to 6.32 | 0.1000 | 0.0022 | 0.0004 | 0.0005 | 0.0455 | 0.0514 |
| 6.32 to 6.66 | 0.0250 | 0.0223 | 0.0000 | 0.0001 | 0.0018 | 0.0007 |
| 6.99 to 7.32 | 0.0152 | 0.0145 | 0.0000 | 0.0001 | 0.0006 | 0.0000 |
| 7.32 to 7.66 | 0.0205 | 0.0193 | 0.0000 | 0.0001 | 0.0010 | 0.0001 |
| 7.66 to 7.99 | 0.0071 | 0.0067 | 0.0000 | 0.0000 | 0.0003 | 0.0000 |
| 7.99 to 8.32 | 0.0229 | 0.0220 | 0.0000 | 0.0002 | 0.0008 | 0.0000 |
| 8.32 to 8.65 | 0.0592 | 0.0566 | 0.0000 | 0.0006 | 0.0020 | 0.0000 |
| 8.65 to 8.99 | 0.0420 | 0.0403 | 0.0000 | 0.0002 | 0.0014 | 0.0000 |
| 8.99 to 9.32 | 0.0268 | 0.0258 | 0.0000 | 0.0001 | 0.0009 | 0.0000 |
| 9.32 to 9.65 | 0.0542 | 0.0519 | 0.0000 | 0.0003 | 0.0020 | 0.0001 |
| 9.65 to 9.99 | 0.0271 | 0.0262 | 0.0000 | 0.0001 | 0.0008 | 0.0000 |

#### Heat capacity and entropy

With x = hν/kT, a mode adds k·x²eˣ/(eˣ − 1)² to the heat capacity, k[x/(eˣ − 1) − ln(1 − e⁻ˣ)] to the entropy, and hν/2 + kT ln(1 − e⁻ˣ) to the free energy. These are averaged over the mesh, and given per atom. The mean square frequency is 15.33 THz², which corresponds to a Debye temperature of (h/k)·√(5⟨ν²⟩/3) = 243 K.

| T (K) | Free energy (meV) | Energy (meV) | Entropy (k) | Cv (k) | Cv (J/(g K)) |
| --- | --- | --- | --- | --- | --- |
| 0 | 18.63 | 18.63 | 0.0000 | 0.0000 | 0.0000 |
| 30 | 17.64 | 20.26 | 1.0154 | 1.3340 | 0.0934 |
| 40 | 16.58 | 21.54 | 1.4391 | 1.6105 | 0.1127 |
| 50 | 15.17 | 23.02 | 1.8220 | 1.8217 | 0.1275 |
| 75 | 10.33 | 27.38 | 2.6370 | 2.1936 | 0.1535 |
| 100 | 3.91 | 32.37 | 3.3028 | 2.4294 | 0.1700 |
| 125 | −3.82 | 37.79 | 3.8626 | 2.5829 | 0.1808 |
| 150 | −12.67 | 43.47 | 4.3432 | 2.6854 | 0.1879 |
| 200 | −33.16 | 55.33 | 5.1342 | 2.8060 | 0.1964 |
| 250 | −56.69 | 67.57 | 5.7679 | 2.8698 | 0.2008 |
| 300 | −82.71 | 80.02 | 6.2947 | 2.9070 | 0.2035 |
| 350 | −110.82 | 92.60 | 6.7447 | 2.9304 | 0.2051 |
| 400 | −140.75 | 105.26 | 7.1371 | 2.9460 | 0.2062 |
| 450 | −172.26 | 117.98 | 7.4847 | 2.9569 | 0.2069 |
| 500 | −205.20 | 130.74 | 7.7967 | 2.9647 | 0.2075 |
| 600 | −274.79 | 156.33 | 8.3382 | 2.9751 | 0.2082 |
| 700 | −348.67 | 182.00 | 8.7974 | 2.9815 | 0.2087 |
| 800 | −426.23 | 207.71 | 9.1958 | 2.9856 | 0.2089 |
| 900 | −507.02 | 233.45 | 9.5476 | 2.9884 | 0.2091 |
| 1000 | −590.68 | 259.21 | 9.8626 | 2.9905 | 0.2093 |

#### Stiffness

The cell was strained by ±0.6% in each of the six Voigt directions, with shears as engineering strains, and its atoms were relaxed each time. x, y and z are the Cartesian axes in which the conventional cell's unit vectors are a = (1.000, 0.000, 0.000), b = (0.399, 0.917, 0.004), c = (0.001, 0.067, 0.998). Stresses are in GPa, and positive in tension.

| Strain | xx | yy | zz | yz | xz | xy | Energy (meV/atom) | Largest shift (Å) |
| --- | --- | --- | --- | --- | --- | --- | --- | --- |
| +xx | 0.095 | 0.063 | 0.069 | 0.002 | 0.000 | 0.000 | 0.065 | 0.014 |
| −xx | −0.100 | −0.069 | −0.073 | −0.002 | 0.000 | 0.000 | 0.069 | 0.012 |
| +yy | 0.064 | 0.098 | 0.047 | 0.006 | 0.000 | 0.000 | 0.069 | 0.018 |
| −yy | −0.068 | −0.106 | −0.049 | −0.007 | 0.000 | 0.000 | 0.073 | 0.020 |
| +zz | 0.069 | 0.046 | 0.111 | −0.003 | 0.000 | 0.000 | 0.078 | 0.016 |
| −zz | −0.073 | −0.050 | −0.119 | 0.004 | −0.001 | 0.000 | 0.082 | 0.016 |
| +yz | 0.001 | 0.006 | −0.004 | 0.031 | 0.000 | 0.000 | 0.023 | 0.008 |
| −yz | −0.003 | −0.007 | 0.003 | −0.031 | 0.000 | 0.000 | 0.023 | 0.008 |
| +xz | −0.001 | −0.001 | 0.000 | 0.000 | 0.050 | −0.005 | 0.036 | 0.015 |
| −xz | −0.001 | −0.001 | −0.001 | 0.000 | −0.050 | 0.005 | 0.036 | 0.014 |
| +xy | −0.001 | −0.001 | 0.000 | 0.000 | −0.006 | 0.049 | 0.035 | 0.013 |
| −xy | −0.002 | −0.001 | 0.000 | 0.000 | 0.005 | −0.050 | 0.035 | 0.013 |

Each column of the stiffness is the difference between two such stresses over 0.012. So C₁₁ = (0.095 − (−0.100))/0.012 = 16.3 GPa. Making the matrix symmetric and giving it the relaxed structure's symmetry changes no entry by more than 0.1 GPa.

| C (GPa) | xx | yy | zz | yz | xz | xy |
| --- | --- | --- | --- | --- | --- | --- |
| xx | 16.3 | 11.0 | 11.8 | 0.3 | 0.0 | 0.0 |
| yy | 11.0 | 17.0 | 8.0 | 1.1 | 0.0 | 0.0 |
| zz | 11.8 | 8.0 | 19.2 | −0.6 | 0.1 | 0.0 |
| yz | 0.3 | 1.1 | −0.6 | 5.1 | 0.0 | 0.0 |
| xz | 0.0 | 0.0 | 0.1 | 0.0 | 8.4 | −0.9 |
| xy | 0.0 | 0.0 | 0.0 | 0.0 | −0.9 | 8.2 |

Its least eigenvalue is 4.3 GPa, so it resists every strain. Its inverse is the compliance S, and one over the sum of S's upper left nine entries is the static bulk modulus under even pressure, 12.6 GPa.

#### Grüneisen parameters

The force constants were calculated again in each of the twelve strained cells. A mode with eigenvector e and angular frequency ω then has γᵢ = −⟨e|∂D/∂εᵢ|e⟩/(2ω²) = −∂ln ω/∂εᵢ, where D is the dynamical matrix, and its volume parameter is the mean of γ along x, y and z. The optical modes at Γ are these. Modes within 0.005 THz share their mean. No separate long-range electric term is added to the phonons, so the splitting of longitudinal from transverse optical modes is missing at Γ and rough near it.

| Mode | THz | Mostly | γ xx | γ yy | γ zz | γ volume |
| --- | --- | --- | --- | --- | --- | --- |
| 4 | 0.27 | I 59% | 2.59 | 2.18 | 1.36 | 2.04 |
| 5 | 0.28 | I 67% | 3.21 | 2.26 | 1.41 | 2.29 |
| 6 | 0.35 | I 66% | 3.22 | 3.00 | 1.53 | 2.58 |
| 7 | 0.36 | I 59% | 3.18 | 2.75 | 1.74 | 2.56 |
| 8 | 0.51 | I 59% | 2.54 | 2.13 | 4.07 | 2.91 |
| 9 | 0.52 | I 64% | 2.61 | 2.07 | 3.75 | 2.81 |
| 10 | 0.52 | I 59% | 2.61 | 2.07 | 3.75 | 2.81 |
| 11 | 0.55 | I 68% | 3.04 | 2.62 | 3.18 | 2.95 |
| 12 | 0.63 | I 57% | 3.39 | 3.63 | 1.06 | 2.69 |
| 13 | 0.66 | I 59% | 3.19 | 3.37 | 0.77 | 2.44 |
| 14 | 0.72 | I 59% | 3.54 | 3.16 | 0.78 | 2.49 |
| 15 | 0.73 | I 60% | 3.43 | 3.24 | 1.33 | 2.67 |
| 16 | 0.77 | I 55% | 5.82 | 6.86 | −1.48 | 3.74 |
| 17 | 0.79 | I 52% | 4.36 | 4.75 | 0.86 | 3.33 |
| 18 | 0.82 | I 62% | 2.72 | 1.45 | 3.84 | 2.67 |
| 19 | 0.86 | I 73% | 2.21 | 3.28 | 1.75 | 2.41 |
| 20 | 0.88 | I 50% | 1.83 | 2.05 | 2.71 | 2.19 |
| 21 | 0.92 | I 63% | 2.43 | 2.03 | 2.96 | 2.48 |
| 22 | 0.93 | I 65% | 1.72 | 1.87 | 2.46 | 2.02 |
| 23 | 0.95 | I 66% | 2.17 | 1.66 | 2.23 | 2.02 |
| 24 | 1.00 | I 68% | 2.28 | 2.92 | 0.83 | 2.01 |
| 25 | 1.02 | I 61% | 3.17 | 3.26 | 0.05 | 2.16 |
| 26 | 1.04 | I 61% | 1.50 | 1.43 | 2.14 | 1.69 |
| 27 | 1.04 | I 62% | 2.16 | 2.19 | 1.03 | 1.79 |
| 28 | 1.06 | I 64% | 1.95 | 1.31 | 1.92 | 1.73 |
| 29 | 1.08 | I 59% | 1.60 | 2.00 | 2.16 | 1.92 |
| 30 | 1.09 | I 80% | 1.13 | 1.85 | 1.86 | 1.61 |
| 31 | 1.11 | I 61% | 2.79 | 1.44 | 3.66 | 2.63 |
| 32 | 1.15 | I 55% | 2.99 | 0.92 | 3.46 | 2.45 |
| 33 | 1.15 | I 45% | 2.14 | 1.49 | 3.03 | 2.22 |
| 34 | 1.17 | Au 44% | 2.31 | 1.60 | 2.48 | 2.13 |
| 35 | 1.20 | I 72% | 2.44 | 1.72 | 1.85 | 2.01 |
| 36 | 1.21 | Au 44% | 0.07 | 0.89 | 0.20 | 0.39 |
| 37 | 1.25 | I 58% | 2.20 | 1.89 | 1.86 | 1.98 |
| 38 | 1.26 | I 36% | 0.68 | 0.43 | 0.55 | 0.55 |
| 39 | 1.30 | I 81% | 2.69 | 1.57 | 1.72 | 1.99 |
| 40 | 1.31 | I 71% | 1.44 | 0.72 | 0.40 | 0.85 |
| 41 | 1.32 | I 68% | 2.78 | 1.96 | 0.97 | 1.90 |
| 42 | 1.38 | I 71% | 2.27 | 1.74 | 0.88 | 1.63 |
| 43 | 1.39 | I 61% | 2.17 | 1.52 | 0.66 | 1.45 |
| 44 | 1.40 | I 60% | 2.17 | 1.52 | 0.66 | 1.45 |
| 45 | 1.43 | I 64% | 2.21 | 1.51 | 0.28 | 1.33 |
| 46 | 1.47 | I 81% | 1.45 | 1.18 | 1.13 | 1.25 |
| 47 | 1.49 | I 72% | 1.25 | 0.92 | 0.69 | 0.95 |
| 48 | 1.51 | I 78% | 1.52 | 0.98 | 1.10 | 1.20 |
| 49 | 1.54 | I 82% | 1.41 | 0.68 | 0.84 | 0.98 |
| 50 | 1.55 | I 95% | 1.76 | 0.29 | 1.09 | 1.05 |
| 51 | 1.59 | I 87% | 1.56 | 0.60 | 0.96 | 1.04 |
| 52 | 1.60 | I 80% | 1.28 | 0.62 | 0.65 | 0.85 |
| 53 | 1.62 | I 67% | 0.39 | 0.46 | 0.37 | 0.41 |
| 54 | 1.63 | I 69% | 0.63 | 0.63 | 0.31 | 0.53 |
| 55 | 1.66 | I 64% | 0.75 | 0.66 | 0.43 | 0.61 |
| 56 | 1.66 | I 73% | 0.75 | 0.66 | 0.43 | 0.61 |
| 57 | 1.68 | I 78% | 1.16 | 0.64 | 0.95 | 0.92 |
| 58 | 1.71 | I 70% | 0.70 | 0.52 | 0.46 | 0.56 |
| 59 | 1.76 | I 78% | 0.52 | 0.50 | 0.39 | 0.47 |
| 60 | 1.77 | I 75% | 0.47 | 0.66 | 0.41 | 0.52 |
| 61 | 1.79 | I 75% | 0.56 | 0.58 | 0.75 | 0.63 |
| 62 | 1.82 | I 85% | 0.63 | 0.89 | 0.58 | 0.70 |
| 63 | 1.89 | I 82% | 0.43 | 0.86 | 0.90 | 0.73 |
| 64 | 1.93 | I 93% | 0.79 | 1.13 | 0.92 | 0.94 |
| 65 | 2.23 | I 98% | 1.15 | 0.97 | 1.27 | 1.13 |
| 66 | 2.30 | I 97% | 1.18 | 1.24 | 1.27 | 1.23 |
| 67 | 2.32 | I 77% | −0.05 | 0.66 | −0.35 | 0.09 |
| 68 | 2.34 | I 75% | −0.11 | 0.72 | −0.23 | 0.13 |
| 69 | 2.38 | I 99% | 0.99 | 1.26 | 1.24 | 1.17 |
| 70 | 2.42 | I 99% | 0.94 | 1.27 | 1.35 | 1.19 |
| 71 | 2.60 | I 58% | 0.52 | 1.17 | 1.40 | 1.03 |
| 72 | 2.60 | I 62% | 0.52 | 1.17 | 1.40 | 1.03 |
| 73 | 2.74 | I 79% | 1.70 | 1.31 | 1.19 | 1.40 |
| 74 | 2.74 | I 67% | 1.70 | 1.31 | 1.19 | 1.40 |
| 75 | 2.76 | I 74% | 1.82 | 1.08 | 1.18 | 1.36 |
| 76 | 2.77 | I 77% | 1.73 | 0.97 | 1.33 | 1.35 |
| 77 | 3.05 | I 78% | 0.91 | 0.94 | 1.09 | 0.98 |
| 78 | 3.08 | I 73% | 0.88 | 0.80 | 1.15 | 0.94 |
| 79 | 3.10 | I 67% | 0.45 | 0.56 | 1.31 | 0.77 |
| 80 | 3.17 | I 67% | 0.39 | 0.70 | 1.49 | 0.86 |
| 81 | 3.69 | I 51% | 0.42 | 0.94 | 0.96 | 0.77 |
| 82 | 3.72 | I 50% | 0.59 | 0.99 | 1.09 | 0.89 |
| 83 | 3.77 | Ag 50% | 0.73 | 1.04 | 1.11 | 0.96 |
| 84 | 3.78 | I 52% | 0.51 | 0.90 | 0.98 | 0.80 |
| 85 | 4.08 | I 99% | 0.35 | 0.41 | 0.37 | 0.38 |
| 86 | 4.10 | I 99% | 0.36 | 0.39 | 0.35 | 0.37 |
| 87 | 4.11 | I 100% | 0.36 | 0.39 | 0.35 | 0.37 |
| 88 | 4.12 | I 98% | 0.35 | 0.36 | 0.29 | 0.33 |
| 89 | 4.61 | I 99% | 0.49 | 0.29 | 0.26 | 0.34 |
| 90 | 4.68 | I 100% | 0.51 | 0.26 | 0.27 | 0.35 |
| 91 | 4.69 | I 96% | 0.59 | 0.36 | 0.37 | 0.44 |
| 92 | 4.69 | I 95% | 0.60 | 0.38 | 0.39 | 0.46 |
| 93 | 5.30 | In 53% | −0.02 | 0.45 | 0.37 | 0.27 |
| 94 | 5.30 | In 53% | −0.02 | 0.43 | 0.36 | 0.26 |
| 95 | 5.32 | In 53% | 0.00 | 0.45 | 0.39 | 0.28 |
| 96 | 5.36 | In 53% | 0.01 | 0.48 | 0.48 | 0.32 |
| 97 | 5.44 | In 55% | 0.45 | 0.32 | −0.01 | 0.25 |
| 98 | 5.57 | In 56% | 0.49 | 0.25 | 0.12 | 0.29 |
| 99 | 5.62 | In 57% | 0.45 | 0.24 | 0.13 | 0.27 |
| 100 | 5.66 | In 57% | 0.43 | 0.26 | 0.12 | 0.27 |
| 101 | 5.80 | In 59% | 0.57 | 0.29 | 0.57 | 0.48 |
| 102 | 5.84 | In 60% | 0.50 | 0.31 | 0.36 | 0.39 |
| 103 | 5.89 | In 60% | 0.50 | 0.32 | 0.35 | 0.39 |
| 104 | 5.93 | In 61% | 0.44 | 0.30 | 0.27 | 0.33 |
| 105 | 6.12 | Au 44% | 0.11 | 0.32 | 0.32 | 0.25 |
| 106 | 6.15 | Au 52% | 0.39 | 0.23 | 0.21 | 0.28 |
| 107 | 6.16 | Au 52% | 0.38 | 0.24 | 0.22 | 0.28 |
| 108 | 6.18 | Au 52% | 0.40 | 0.28 | 0.26 | 0.31 |
| 109 | 6.45 | Li 79% | −0.11 | 0.74 | 1.01 | 0.55 |
| 110 | 7.22 | Li 95% | 0.44 | 1.00 | 1.67 | 1.04 |
| 111 | 7.39 | Li 91% | 0.26 | 0.88 | 1.55 | 0.90 |
| 112 | 8.32 | Li 95% | 0.75 | 1.13 | 2.03 | 1.30 |
| 113 | 8.47 | Li 96% | 0.83 | 0.98 | 0.89 | 0.90 |
| 114 | 8.66 | Li 96% | 1.11 | 0.90 | 1.15 | 1.05 |
| 115 | 8.86 | Li 97% | 1.43 | 0.70 | 0.96 | 1.03 |
| 116 | 9.09 | Li 97% | 1.17 | 0.67 | 1.19 | 1.01 |
| 117 | 9.30 | Li 96% | 1.31 | 1.08 | 1.34 | 1.24 |
| 118 | 9.41 | Li 95% | 1.28 | 1.00 | 1.44 | 1.24 |
| 119 | 9.62 | Li 95% | 1.66 | 1.06 | 1.70 | 1.47 |
| 120 | 9.81 | Li 98% | 0.49 | 0.68 | 0.91 | 0.69 |

Over the whole mesh, with the branches numbered by frequency at each wave vector:

| Branch | Range (THz) | Mean γ | Its standard deviation | Heat capacity at 300 K (k) | Mostly |
| --- | --- | --- | --- | --- | --- |
| 1 | 0.03 to 0.54 | 2.00 | 1.00 | 0.976 | I 62% |
| 2 | 0.10 to 0.58 | 2.42 | 0.83 | 0.994 | I 61% |
| 3 | 0.18 to 0.60 | 2.43 | 0.62 | 1.000 | I 60% |
| 4 | 0.21 to 0.63 | 2.39 | 0.65 | 0.999 | I 60% |
| 5 | 0.25 to 0.64 | 2.35 | 0.62 | 0.999 | I 60% |
| 6 | 0.34 to 0.68 | 2.40 | 0.53 | 0.999 | I 59% |
| 7 | 0.40 to 0.68 | 2.40 | 0.49 | 0.999 | I 58% |
| 8 | 0.45 to 0.69 | 2.48 | 0.49 | 0.999 | I 58% |
| 9 | 0.47 to 0.71 | 2.56 | 0.43 | 0.999 | I 59% |
| 10 | 0.54 to 0.73 | 2.67 | 0.36 | 0.999 | I 58% |
| 11 | 0.59 to 0.76 | 2.62 | 0.40 | 0.999 | I 58% |
| 12 | 0.63 to 0.76 | 2.55 | 0.39 | 0.999 | I 58% |
| 13 | 0.66 to 0.80 | 2.54 | 0.42 | 0.999 | I 59% |
| 14 | 0.70 to 0.80 | 2.54 | 0.56 | 0.999 | I 58% |
| 15 | 0.74 to 0.82 | 2.49 | 0.55 | 0.999 | I 58% |
| 16 | 0.76 to 0.86 | 2.39 | 0.51 | 0.999 | I 60% |
| 17 | 0.78 to 0.87 | 2.34 | 0.41 | 0.999 | I 59% |
| 18 | 0.80 to 0.88 | 2.25 | 0.36 | 0.998 | I 61% |
| 19 | 0.84 to 0.91 | 2.16 | 0.32 | 0.998 | I 62% |
| 20 | 0.87 to 0.92 | 2.14 | 0.28 | 0.998 | I 63% |
| 21 | 0.89 to 0.93 | 2.07 | 0.26 | 0.998 | I 65% |
| 22 | 0.90 to 0.96 | 2.02 | 0.25 | 0.998 | I 66% |
| 23 | 0.92 to 0.97 | 1.95 | 0.22 | 0.998 | I 66% |
| 24 | 0.94 to 1.00 | 1.92 | 0.19 | 0.998 | I 66% |
| 25 | 0.95 to 1.02 | 1.94 | 0.16 | 0.998 | I 66% |
| 26 | 0.97 to 1.03 | 1.89 | 0.19 | 0.998 | I 65% |
| 27 | 0.99 to 1.05 | 1.91 | 0.16 | 0.998 | I 64% |
| 28 | 1.00 to 1.06 | 1.91 | 0.24 | 0.998 | I 65% |
| 29 | 1.02 to 1.08 | 1.91 | 0.21 | 0.998 | I 64% |
| 30 | 1.04 to 1.09 | 1.90 | 0.21 | 0.998 | I 65% |
| 31 | 1.05 to 1.11 | 1.84 | 0.23 | 0.998 | I 64% |
| 32 | 1.06 to 1.14 | 1.93 | 0.31 | 0.997 | I 65% |
| 33 | 1.08 to 1.16 | 1.84 | 0.20 | 0.997 | I 66% |
| 34 | 1.10 to 1.18 | 1.80 | 0.17 | 0.997 | I 67% |
| 35 | 1.12 to 1.20 | 1.70 | 0.26 | 0.997 | I 63% |
| 36 | 1.13 to 1.22 | 1.63 | 0.36 | 0.997 | I 62% |
| 37 | 1.14 to 1.24 | 1.56 | 0.30 | 0.997 | I 64% |
| 38 | 1.16 to 1.26 | 1.43 | 0.36 | 0.997 | I 64% |
| 39 | 1.19 to 1.30 | 1.40 | 0.32 | 0.997 | I 66% |
| 40 | 1.20 to 1.31 | 1.27 | 0.33 | 0.997 | I 64% |
| 41 | 1.21 to 1.33 | 1.21 | 0.39 | 0.997 | I 60% |
| 42 | 1.23 to 1.38 | 1.16 | 0.34 | 0.996 | I 60% |
| 43 | 1.25 to 1.39 | 1.22 | 0.25 | 0.996 | I 55% |
| 44 | 1.28 to 1.42 | 1.28 | 0.20 | 0.996 | I 60% |
| 45 | 1.30 to 1.43 | 1.30 | 0.27 | 0.996 | I 64% |
| 46 | 1.32 to 1.47 | 1.29 | 0.24 | 0.996 | I 67% |
| 47 | 1.33 to 1.49 | 1.31 | 0.25 | 0.996 | I 70% |
| 48 | 1.37 to 1.51 | 1.37 | 0.27 | 0.996 | I 70% |
| 49 | 1.40 to 1.57 | 1.29 | 0.33 | 0.995 | I 73% |
| 50 | 1.41 to 1.58 | 1.43 | 0.37 | 0.995 | I 74% |
| 51 | 1.43 to 1.60 | 1.42 | 0.43 | 0.995 | I 74% |
| 52 | 1.45 to 1.62 | 1.23 | 0.38 | 0.995 | I 76% |
| 53 | 1.53 to 1.65 | 1.05 | 0.21 | 0.995 | I 81% |
| 54 | 1.57 to 1.67 | 0.83 | 0.22 | 0.994 | I 74% |
| 55 | 1.63 to 1.67 | 0.85 | 0.12 | 0.994 | I 76% |
| 56 | 1.66 to 1.74 | 0.70 | 0.14 | 0.994 | I 74% |
| 57 | 1.68 to 1.77 | 0.59 | 0.20 | 0.994 | I 73% |
| 58 | 1.71 to 1.80 | 0.62 | 0.07 | 0.993 | I 75% |
| 59 | 1.76 to 1.84 | 0.60 | 0.08 | 0.993 | I 77% |
| 60 | 1.77 to 1.86 | 0.60 | 0.06 | 0.993 | I 79% |
| 61 | 1.79 to 1.89 | 0.71 | 0.05 | 0.993 | I 81% |
| 62 | 1.83 to 1.97 | 0.70 | 0.08 | 0.992 | I 86% |
| 63 | 1.86 to 2.01 | 0.72 | 0.07 | 0.992 | I 86% |
| 64 | 1.91 to 2.10 | 0.75 | 0.13 | 0.991 | I 89% |
| 65 | 2.11 to 2.26 | 0.71 | 0.37 | 0.990 | I 82% |
| 66 | 2.17 to 2.32 | 0.85 | 0.30 | 0.989 | I 85% |
| 67 | 2.22 to 2.37 | 0.81 | 0.27 | 0.989 | I 83% |
| 68 | 2.33 to 2.41 | 0.99 | 0.25 | 0.988 | I 92% |
| 69 | 2.36 to 2.50 | 1.03 | 0.17 | 0.987 | I 92% |
| 70 | 2.42 to 2.62 | 0.96 | 0.10 | 0.987 | I 96% |
| 71 | 2.51 to 2.66 | 0.94 | 0.07 | 0.986 | I 58% |
| 72 | 2.56 to 2.69 | 1.11 | 0.14 | 0.985 | I 64% |
| 73 | 2.72 to 2.74 | 1.32 | 0.06 | 0.984 | I 70% |
| 74 | 2.74 to 2.77 | 1.34 | 0.05 | 0.984 | I 73% |
| 75 | 2.75 to 2.79 | 1.29 | 0.05 | 0.984 | I 75% |
| 76 | 2.76 to 2.84 | 1.25 | 0.08 | 0.983 | I 72% |
| 77 | 2.99 to 3.08 | 0.81 | 0.09 | 0.981 | I 72% |
| 78 | 3.05 to 3.10 | 0.81 | 0.06 | 0.980 | I 72% |
| 79 | 3.10 to 3.17 | 0.82 | 0.03 | 0.979 | I 74% |
| 80 | 3.15 to 3.18 | 0.83 | 0.04 | 0.979 | I 72% |
| 81 | 3.61 to 3.69 | 0.83 | 0.03 | 0.972 | I 53% |
| 82 | 3.65 to 3.72 | 0.86 | 0.02 | 0.972 | I 52% |
| 83 | 3.71 to 3.76 | 0.81 | 0.05 | 0.971 | I 51% |
| 84 | 3.77 to 3.80 | 0.85 | 0.04 | 0.970 | I 50% |
| 85 | 4.07 to 4.09 | 0.40 | 0.01 | 0.965 | I 99% |
| 86 | 4.10 to 4.13 | 0.39 | 0.01 | 0.965 | I 98% |
| 87 | 4.10 to 4.13 | 0.39 | 0.01 | 0.965 | I 98% |
| 88 | 4.12 to 4.17 | 0.40 | 0.03 | 0.964 | I 95% |
| 89 | 4.59 to 4.63 | 0.32 | 0.01 | 0.956 | I 99% |
| 90 | 4.64 to 4.68 | 0.40 | 0.04 | 0.955 | I 97% |
| 91 | 4.66 to 4.69 | 0.38 | 0.06 | 0.955 | I 97% |
| 92 | 4.66 to 4.69 | 0.41 | 0.06 | 0.955 | I 97% |
| 93 | 5.30 to 5.41 | 0.27 | 0.03 | 0.941 | In 54% |
| 94 | 5.31 to 5.43 | 0.26 | 0.02 | 0.940 | In 55% |
| 95 | 5.32 to 5.44 | 0.27 | 0.01 | 0.940 | In 54% |
| 96 | 5.35 to 5.46 | 0.28 | 0.03 | 0.940 | In 55% |
| 97 | 5.43 to 5.47 | 0.26 | 0.02 | 0.939 | In 55% |
| 98 | 5.46 to 5.56 | 0.26 | 0.02 | 0.938 | In 56% |
| 99 | 5.47 to 5.61 | 0.24 | 0.02 | 0.937 | In 56% |
| 100 | 5.52 to 5.67 | 0.26 | 0.01 | 0.936 | In 56% |
| 101 | 5.80 to 5.87 | 0.44 | 0.02 | 0.931 | In 60% |
| 102 | 5.84 to 5.90 | 0.40 | 0.02 | 0.930 | In 60% |
| 103 | 5.87 to 5.93 | 0.40 | 0.03 | 0.929 | In 60% |
| 104 | 5.90 to 5.96 | 0.39 | 0.04 | 0.929 | In 60% |
| 105 | 6.13 to 6.17 | 0.28 | 0.01 | 0.923 | Au 50% |
| 106 | 6.15 to 6.18 | 0.28 | 0.00 | 0.923 | Au 51% |
| 107 | 6.16 to 6.19 | 0.29 | 0.01 | 0.922 | Au 53% |
| 108 | 6.18 to 6.25 | 0.29 | 0.01 | 0.922 | Au 51% |
| 109 | 6.46 to 6.52 | 0.63 | 0.05 | 0.915 | Li 89% |
| 110 | 7.22 to 7.38 | 1.02 | 0.01 | 0.894 | Li 96% |
| 111 | 7.40 to 8.08 | 0.77 | 0.07 | 0.881 | Li 94% |
| 112 | 8.16 to 8.38 | 0.97 | 0.14 | 0.866 | Li 96% |
| 113 | 8.37 to 8.54 | 1.16 | 0.12 | 0.860 | Li 96% |
| 114 | 8.53 to 8.65 | 1.15 | 0.06 | 0.856 | Li 96% |
| 115 | 8.67 to 8.85 | 1.00 | 0.05 | 0.852 | Li 96% |
| 116 | 8.75 to 9.11 | 1.00 | 0.03 | 0.847 | Li 97% |
| 117 | 9.25 to 9.36 | 1.30 | 0.03 | 0.834 | Li 96% |
| 118 | 9.39 to 9.56 | 1.23 | 0.02 | 0.829 | Li 95% |
| 119 | 9.60 to 9.75 | 1.34 | 0.20 | 0.823 | Li 96% |
| 120 | 9.63 to 9.99 | 0.88 | 0.23 | 0.819 | Li 97% |

#### Expansion to first order

Warming at a fixed cell builds up a thermal pressure, positive in compression, whose slope with temperature is Σ c·γᵢ/V over the modes, where c is a mode's heat capacity. Letting the cell yield turns that into α = S·Σ c·γ/V. At 300 K, Cv = 2.9070 k per atom and V = 36.234 Å³ per atom, so Cv/V = 1.1077 MPa/K.

| Direction | γ, weighted by heat capacity | Thermal pressure's slope (MPa/K) | α (10⁻⁶/K) |
| --- | --- | --- | --- |
| xx | 1.354 | 1.500 | 54.07 |
| yy | 1.304 | 1.444 | 41.11 |
| zz | 1.080 | 1.196 | 12.96 |
| yz | 0.237 | 0.262 | 39.97 |
| xz | −0.005 | −0.005 | −0.17 |
| xy | 0.022 | 0.025 | 2.83 |

The first three add up to a volume coefficient of 108.1×10⁻⁶/K, and the shears are engineering strains. The tensor's principal values are 2.6, 51.0, 54.6×10⁻⁶/K. Zero-point motion alone swells the static cell by 0.56% in volume. The heat capacity at constant pressure adds T·V·α·C·α, which is 0.1311 k per atom at 300 K.

| T (K) | γ = αBV/Cv | α along a (10⁻⁶/K) | along b | along c | α volume | Volume over the static one (%) | Cp (J/(K mol of atoms)) |
| --- | --- | --- | --- | --- | --- | --- | --- |
| 30 | 1.685 | 42.69 | 29.57 | 1.77 | 68.18 | 0.667 | 11.140 |
| 40 | 1.584 | 47.20 | 33.02 | 3.45 | 77.36 | 0.740 | 13.471 |
| 50 | 1.509 | 49.54 | 35.33 | 4.91 | 83.34 | 0.821 | 15.262 |
| 75 | 1.387 | 52.00 | 38.81 | 7.85 | 92.27 | 1.041 | 18.446 |
| 100 | 1.323 | 52.89 | 40.75 | 10.08 | 97.46 | 1.279 | 20.502 |
| 125 | 1.287 | 53.33 | 41.94 | 11.74 | 100.82 | 1.527 | 21.877 |
| 150 | 1.266 | 53.58 | 42.72 | 12.94 | 103.10 | 1.782 | 22.829 |
| 200 | 1.244 | 53.85 | 43.61 | 14.44 | 105.82 | 2.305 | 24.030 |
| 250 | 1.233 | 53.99 | 44.07 | 15.27 | 107.29 | 2.838 | 24.757 |
| 300 | 1.227 | 54.07 | 44.34 | 15.77 | 108.15 | 3.377 | 25.261 |
| 350 | 1.223 | 54.13 | 44.51 | 16.08 | 108.69 | 3.919 | 25.648 |
| 400 | 1.221 | 54.16 | 44.63 | 16.30 | 109.06 | 4.464 | 25.970 |
| 450 | 1.219 | 54.18 | 44.70 | 16.45 | 109.31 | 5.010 | 26.251 |
| 500 | 1.218 | 54.20 | 44.76 | 16.55 | 109.49 | 5.557 | 26.508 |

Under 30 K the mesh is too coarse for the few modes that count. By 600 K the strain from warming has passed 1.7% in the mean or 3% in one direction, and a theory of first order gives no value.

#### The quasi-harmonic approximation over volume

At each of these volumes the cell's shape and the atoms were relaxed in the static potential, and the phonons were calculated again. Energies are in meV per atom, the static one being measured from the static minimum.

| Change (%) | Volume (Å³/atom) | Static energy | Static pressure (GPa) | Lowest mode (THz) | Mean (THz) | Phonons' free energy at 0 K | 300 K | 600 K | 900 K | In the fit |
| --- | --- | --- | --- | --- | --- | --- | --- | --- | --- | --- |
| −3.5 | 34.966 | 1.95 | 0.519 | 0.05 | 3.100 | 19.23 | −79.37 | −268.22 | −497.22 | yes |
| −2.0 | 35.509 | 0.61 | 0.277 | 0.05 | 3.057 | 18.96 | −80.82 | −271.08 | −501.49 | yes |
| −1.0 | 35.871 | 0.15 | 0.132 | 0.04 | 3.029 | 18.79 | −81.78 | −272.97 | −504.31 | yes |
| 0.0 | 36.234 | 0.00 | 0.000 | 0.03 | 3.003 | 18.63 | −82.71 | −274.79 | −507.03 | yes |
| 1.0 | 36.596 | 0.14 | −0.120 | 0.03 | 2.978 | 18.47 | −83.67 | −276.69 | −509.86 | yes |
| 2.0 | 36.958 | 0.53 | −0.228 | 0.01 | 2.955 | 18.33 | −84.61 | −278.53 | −512.63 | no |
| 3.5 | 37.502 | 1.56 | −0.371 | 0.03i | 2.921 | 18.12 | −85.94 | −281.14 | −516.52 | no |
| 5.0 | 38.045 | 3.02 | −0.490 | 0.04i | 2.891 | 17.93 | −87.30 | −283.84 | −520.55 | no |
| 7.0 | 38.770 | 5.54 | −0.618 | 0.05i | 2.856 | 17.72 | −89.06 | −287.32 | −525.75 | no |
| 9.5 | 39.676 | 9.38 | −0.732 | 0.09i | 2.820 | 17.49 | −90.83 | −290.64 | −530.58 | no |

Modes that are imaginary or under 0.1 THz are left out of the sums, and take their entropy with them. So the fit uses the longest run of volumes round the static one in which a real lowest mode keeps a third of its frequency, the share that is left out changes by under 0.05%, the cell relaxed, and the results lie on smooth curves.

The static energy is fitted by a third-order Birch–Murnaghan curve, which gives the calculated pressures within 0.01 GPa, and the phonons' free energy by a parabola, which misses it at 300 K by at most 0.014 meV per atom. Their sum F is least at the equilibrium volume. There B = V·∂²F/∂V², α = (∂s/∂V)/B with s the entropy, and Cp = Cv + T·V·B·α².

| T (K) | Volume (Å³/atom) | B (GPa) | α volume (10⁻⁶/K) | The same to first order | Cp (J/(K mol of atoms)) |
| --- | --- | --- | --- | --- | --- |
| 0 | 36.4351 | 12.4 | 0.0 | 0.0 | 0.000 |
| 50 | 36.5329 | 12.1 | 86.4 | 83.3 | 15.301 |

By 75 K the least free energy has left the volumes in the fit, and no value is given.

#### Error bars

The first-order calculation was repeated with a supercell of 200 atoms, a mesh of 10×8×2 and strains of ±1.0%. Its lowest mode is 0.08i THz. At 300 K the two runs give the following.

| Run | α along a (10⁻⁶/K) | along b | along c | α volume | γ = αBV/Cv | Static B (GPa) | Cp (J/(K mol of atoms)) | Entropy (J/(K mol of atoms)) |
| --- | --- | --- | --- | --- | --- | --- | --- | --- |
| Main | 54.07 | 44.34 | 15.77 | 108.15 | 1.23 | 12.56 | 25.26 | 52.34 |
| Repeated | 43.31 | 49.87 | 19.08 | 109.25 | 1.24 | 12.59 | 25.26 | 52.33 |

| Value | Source | Arithmetic | Change |
| --- | --- | --- | --- |
| Volume expansion, first order (10⁻⁶/K) | supercell, mesh and strain | 109.25 − 108.15 | 1.10 |
| Grüneisen parameter, αBV/Cv | supercell, mesh and strain | 1.24 − 1.23 | 0.01 |
| Cp (J/(K mol of atoms)) | supercell, mesh and strain | 25.26 − 25.26 | 0.00 |
| Cp (J/(K mol of atoms)) | the expansion's bar | 2 × 1.10/108.15 × 1.09, which is Cp − Cv | 0.02 |
| Vibrational entropy (J/(K mol of atoms)) | supercell, mesh and strain | 52.33 − 52.34 | −0.01 |
| Static bulk modulus (GPa) | supercell, mesh and strain | 12.59 − 12.56 | 0.03 |

A value's bar is the root of the sum of the squares of its changes, and at least one in the last place that is printed.

### The polymorph's values

| At 300 K | Value | Error bar | The bar covers | Spread among orderings |
| --- | --- | --- | --- | --- |
| Volume expansion, first order (10⁻⁶/K) | 106.5 | ±20.6 | supercell, mesh and strain; the two theories (for some orderings); the overall force ratio to DFT (for some orderings) | 1.0 |
| Grüneisen parameter, αBV/Cv | 1.21 | ±0.23 | supercell, mesh and strain; the two theories (for some orderings); the overall force ratio to DFT (for some orderings) | 0.01 |
| Cp (J/(K mol of atoms)) | 25.21 | ±0.39 | supercell, mesh and strain; the expansion's bar | 0.03 |
| Vibrational entropy (J/(K mol of atoms)) | 52.23 | ±0.10 | supercell, mesh and strain; the overall force ratio to DFT (for some orderings) | 0.06 |
| Static bulk modulus (GPa) | 12.6 | ±0.1 | supercell, mesh and strain; the overall force ratio to DFT (for some orderings) | 0.0 |
| Cp (J/(g K)) | 0.212 | ±0.003 | supercell, mesh and strain; the expansion's bar | 0.000 |
| Debye temperature of the hot limit, from the mean square frequency (K) | 242 | not calculated | nothing | 0 |

The linear expansion of ordering F3-1 at 300 K, to first order and in 10⁻⁶/K, is:

| Run | Along a | Along b | Along c | Least principal value | Middle | Greatest |
| --- | --- | --- | --- | --- | --- | --- |
| Main | 30.2 | 53.5 | 28.2 | 18.9 | 26.2 | 60.8 |
| Repeated with other settings | 15.3 | 60.1 | 33.7 | 11.7 | 26.1 | 68.3 |

As a test, six supercells were drawn from the harmonic phonons' own distribution of displacements, with zero-point motion. This is the rms force that the harmonic constants miss in them, as a share of the whole, at the first of 100, 300 and 600 K where it passes 40%. A large share need not shift an element's mean frequency much.

| T (K) | All atoms of ordering F3-1 | Li | Ag | In | I | Au |
| --- | --- | --- | --- | --- | --- | --- |
| 300 | 40% | 41% | 68% | 28% | 34% | 45% |

| T (K) | All atoms of ordering F3-32 | Li | Ag | In | I | Au |
| --- | --- | --- | --- | --- | --- | --- |
| 100 | 25% | 27% | 45% | 17% | 22% | 29% |
| 300 | 48% | 43% | 81% | 29% | 35% | 63% |

Each error bar is the weighted mean of the orderings' own. No bar covers anharmonicity beyond the quasi-harmonic level or the functional's error. The test against DFT enters only as overall ratios of the forces in a fixed cell, and strains nothing, so the potential's error can be far over these bars, most of all in the bulk modulus. For ordering F3-32 the route over volume gave too little to compare with, so the expansion's bar lacks the two theories' difference, which may be its largest part. In ordering F3-1 40% of the rms force at 300 K isn't harmonic, so its values at that temperature and above are rough. In ordering F3-32 48% of the rms force at 300 K isn't harmonic, so its values at that temperature and above are rough. For Ag in ordering F3-32 45% of the rms force isn't harmonic at 100 K, so that element's motion is rough from there. No separate long-range electric term is added to the phonons, so the splitting of longitudinal from transverse optical modes is missing at Γ and rough near it. Values above room temperature assume that the phase survives.

## Thermal conductivity of the lattice of polymorph F3

The phonons here are calculated in the learned interatomic potential that was used for the structure search.

Phonons carry heat in two ways. Each mode travels as a particle until it is scattered, which gives κ = Σ c·v·v·τ/V from its heat capacity c, group velocity v and lifetime τ. Where branches lie closer together than their widths, heat also passes between them like a wave. That second part, the coherence, comes from the terms of the Green–Kubo formula that join two different branches at one wave vector, each weighted by a Lorentzian of their difference in frequency with the sum of their widths. It is negligible in simple crystals, but its share grows with temperature, and it can dominate in large or soft cells. Both need the modes' widths, and so the cubic part of the energy.

Polymorph F3 is an ensemble of orderings. The values are for ordering F3-1 (P1, 40 atoms) and ordering F3-32 (P1, 40 atoms), which stand for 73% and 25% of its weight at 300 K, each for itself and for any uncalculated orderings that are assigned to it. Its values are their averages with those weights, scaled to add up to one, at every temperature, and a spread is their weighted standard deviation. Each is a periodic ordering, so disorder within a crystal isn't included.

### Ordering F3-1

The structure (40 atoms in the primitive cell) is at rest in the potential, and its harmonic constants come from a supercell of 320 atoms.

#### How anharmonic it is

Six supercells were drawn at each temperature from the harmonic phonons' own distribution of displacements, with zero-point motion and without modes under 0.3 THz. The measure is the rms of the force that the harmonic constants miss, over the rms of the whole force. Perturbation theory is taken here to be rough where that passes 0.4.

| T (K) | All atoms | Li | Ag | In | I | Au |
| --- | --- | --- | --- | --- | --- | --- |
| 100 | 0.234 | 0.310 | 0.360 | 0.180 | 0.221 | 0.236 |
| 300 | 0.401 | 0.410 | 0.676 | 0.284 | 0.344 | 0.449 |
| 600 | 0.636 | 0.535 | 0.876 | 0.361 | 0.494 | 0.594 |

#### Third-order force constants

Each atom of the primitive cell was moved by ±0.03 Å along each axis, together with each atom within 6.99 Å of it, in a supercell of 240 atoms. That took 54,648 supercells. From the force F on a third atom, Φ = −[F(+,+) − F(+,−) − F(−,+) + F(−,−)]/(4h²), where h is the step. The constants were kept for the 28,536 ordered sets of three atoms, the first in the primitive cell, that all lie within that range of one another. They should not depend on the order of the three, and averaging over the orders changed them by 0.52%. They should also sum to zero over any one atom, since moving the whole crystal costs nothing. The cut-off breaks that rule slightly, and restoring it changed them by 0.43%.

#### Widths

A mode decays into two others, or merges with one, at a rate given by the golden rule, and its width is that rate over 2π. The sum runs over a mesh of 160 wave vectors, of which 84 are distinct, with tetrahedra for the conservation of energy. Natural isotopes add a width that doesn't depend on temperature. Widths here are full widths in THz, and a lifetime is τ = 1/(2π × width). These are the optical modes at Γ. The rule fails for a mode that is wider than its frequency, and overstates the isotopes' width in a flat branch. No separate long-range electric term is added to the phonons, so the splitting of longitudinal from transverse optical modes is missing at Γ and rough near it.

| Mode | THz | Width at 100 K | 300 K | 600 K | From isotopes | Lifetime at 300 K (ps) |
| --- | --- | --- | --- | --- | --- | --- |
| 4 | 0.27 | 0.0028 | 0.0087 | 0.0174 | 0.0000 | 18.3 |
| 5 | 0.29 | 0.0040 | 0.0122 | 0.0245 | 0.0000 | 13.0 |
| 6 | 0.35 | 0.0059 | 0.0181 | 0.0363 | 0.0000 | 8.79 |
| 7 | 0.37 | 0.0134 | 0.0409 | 0.0820 | 0.0000 | 3.89 |
| 8 | 0.50 | 0.0073 | 0.0225 | 0.0451 | 0.0000 | 7.08 |
| 9 | 0.53 | 0.0107 | 0.0333 | 0.0668 | 0.0000 | 4.79 |
| 10 | 0.53 | 0.0078 | 0.0243 | 0.0489 | 0.0000 | 6.54 |
| 11 | 0.55 | 0.0106 | 0.0325 | 0.0651 | 0.0000 | 4.90 |
| 12 | 0.66 | 0.0322 | 0.0990 | 0.1985 | 0.0000 | 1.61 |
| 13 | 0.69 | 0.0241 | 0.0737 | 0.1478 | 0.0000 | 2.16 |
| 14 | 0.72 | 0.0144 | 0.0443 | 0.0889 | 0.0000 | 3.59 |
| 15 | 0.73 | 0.0121 | 0.0372 | 0.0747 | 0.0000 | 4.27 |
| 16 | 0.82 | 0.0231 | 0.0710 | 0.1424 | 0.0000 | 2.24 |
| 17 | 0.85 | 0.0409 | 0.1253 | 0.2512 | 0.0000 | 1.27 |
| 18 | 0.86 | 0.0335 | 0.1032 | 0.2071 | 0.0000 | 1.54 |
| 19 | 0.88 | 0.0358 | 0.1105 | 0.2217 | 0.0000 | 1.44 |
| 20 | 0.89 | 0.0267 | 0.0821 | 0.1645 | 0.0000 | 1.94 |
| 21 | 0.90 | 0.0214 | 0.0661 | 0.1327 | 0.0000 | 2.41 |
| 22 | 0.94 | 0.0112 | 0.0355 | 0.0715 | 0.0000 | 4.48 |
| 23 | 0.96 | 0.0160 | 0.0499 | 0.1001 | 0.0000 | 3.19 |
| 24 | 1.01 | 0.0179 | 0.0552 | 0.1109 | 0.0000 | 2.88 |
| 25 | 1.04 | 0.0318 | 0.1013 | 0.2043 | 0.0000 | 1.57 |
| 26 | 1.05 | 0.0404 | 0.1270 | 0.2554 | 0.0000 | 1.25 |
| 27 | 1.05 | 0.0104 | 0.0335 | 0.0678 | 0.0000 | 4.74 |
| 28 | 1.06 | 0.0188 | 0.0583 | 0.1170 | 0.0000 | 2.73 |
| 29 | 1.10 | 0.0335 | 0.1042 | 0.2095 | 0.0000 | 1.53 |
| 30 | 1.12 | 0.0252 | 0.0780 | 0.1566 | 0.0000 | 2.04 |
| 31 | 1.16 | 0.0379 | 0.1165 | 0.2336 | 0.0000 | 1.37 |
| 32 | 1.16 | 0.0519 | 0.1603 | 0.3217 | 0.0000 | 0.992 |
| 33 | 1.19 | 0.0240 | 0.0753 | 0.1517 | 0.0000 | 2.11 |
| 34 | 1.21 | 0.0270 | 0.0830 | 0.1664 | 0.0000 | 1.92 |
| 35 | 1.22 | 0.0271 | 0.0826 | 0.1656 | 0.0001 | 1.92 |
| 36 | 1.24 | 0.0461 | 0.1423 | 0.2855 | 0.0000 | 1.12 |
| 37 | 1.27 | 0.0290 | 0.0885 | 0.1773 | 0.0000 | 1.80 |
| 38 | 1.30 | 0.0431 | 0.1320 | 0.2645 | 0.0000 | 1.21 |
| 39 | 1.35 | 0.0237 | 0.0723 | 0.1449 | 0.0000 | 2.20 |
| 40 | 1.35 | 0.0335 | 0.1021 | 0.2046 | 0.0000 | 1.56 |
| 41 | 1.38 | 0.0421 | 0.1284 | 0.2573 | 0.0000 | 1.24 |
| 42 | 1.40 | 0.1075 | 0.3246 | 0.6496 | 0.0000 | 0.490 |
| 43 | 1.45 | 0.0498 | 0.1501 | 0.3004 | 0.0000 | 1.06 |
| 44 | 1.46 | 0.0254 | 0.0776 | 0.1556 | 0.0000 | 2.05 |
| 45 | 1.48 | 0.0209 | 0.0643 | 0.1291 | 0.0000 | 2.47 |
| 46 | 1.50 | 0.0342 | 0.1032 | 0.2066 | 0.0000 | 1.54 |
| 47 | 1.50 | 0.0532 | 0.1605 | 0.3212 | 0.0001 | 0.991 |
| 48 | 1.52 | 0.0789 | 0.2375 | 0.4753 | 0.0000 | 0.670 |
| 49 | 1.54 | 0.0825 | 0.2483 | 0.4969 | 0.0000 | 0.641 |
| 50 | 1.58 | 0.0495 | 0.1494 | 0.2990 | 0.0000 | 1.07 |
| 51 | 1.59 | 0.0637 | 0.1920 | 0.3843 | 0.0000 | 0.829 |
| 52 | 1.60 | 0.0407 | 0.1233 | 0.2469 | 0.0000 | 1.29 |
| 53 | 1.61 | 0.0540 | 0.1621 | 0.3243 | 0.0000 | 0.982 |
| 54 | 1.62 | 0.0161 | 0.0496 | 0.0997 | 0.0000 | 3.21 |
| 55 | 1.63 | 0.0861 | 0.2582 | 0.5164 | 0.0000 | 0.616 |
| 56 | 1.65 | 0.0352 | 0.1064 | 0.2131 | 0.0000 | 1.50 |
| 57 | 1.71 | 0.0310 | 0.0935 | 0.1871 | 0.0000 | 1.70 |
| 58 | 1.74 | 0.0261 | 0.0793 | 0.1589 | 0.0000 | 2.01 |
| 59 | 1.75 | 0.0209 | 0.0632 | 0.1266 | 0.0000 | 2.52 |
| 60 | 1.76 | 0.0282 | 0.0861 | 0.1726 | 0.0000 | 1.85 |
| 61 | 1.79 | 0.0171 | 0.0516 | 0.1033 | 0.0000 | 3.08 |
| 62 | 1.83 | 0.0184 | 0.0559 | 0.1119 | 0.0000 | 2.85 |
| 63 | 1.88 | 0.0187 | 0.0572 | 0.1147 | 0.0000 | 2.78 |
| 64 | 1.91 | 0.0200 | 0.0615 | 0.1236 | 0.0000 | 2.59 |
| 65 | 2.21 | 0.0328 | 0.0982 | 0.1963 | 0.0001 | 1.62 |
| 66 | 2.24 | 0.0368 | 0.1129 | 0.2265 | 0.0000 | 1.41 |
| 67 | 2.26 | 0.1233 | 0.3706 | 0.7414 | 0.0002 | 0.429 |
| 68 | 2.31 | 0.1101 | 0.3352 | 0.6715 | 0.0001 | 0.475 |
| 69 | 2.33 | 0.0322 | 0.0963 | 0.1927 | 0.0000 | 1.65 |
| 70 | 2.41 | 0.0831 | 0.2521 | 0.5049 | 0.0001 | 0.631 |
| 71 | 2.44 | 0.1328 | 0.4252 | 0.8570 | 0.0009 | 0.373 |
| 72 | 2.61 | 0.1066 | 0.3224 | 0.6455 | 0.0006 | 0.493 |
| 73 | 2.73 | 0.0902 | 0.2680 | 0.5357 | 0.0000 | 0.594 |
| 74 | 2.76 | 0.0633 | 0.1970 | 0.3956 | 0.0013 | 0.803 |
| 75 | 2.79 | 0.0637 | 0.1940 | 0.3886 | 0.0006 | 0.818 |
| 76 | 2.80 | 0.0762 | 0.2315 | 0.4637 | 0.0007 | 0.685 |
| 77 | 2.90 | 0.1401 | 0.4207 | 0.8416 | 0.0017 | 0.377 |
| 78 | 2.96 | 0.0618 | 0.1839 | 0.3676 | 0.0004 | 0.864 |
| 79 | 3.07 | 0.0738 | 0.2191 | 0.4379 | 0.0008 | 0.724 |
| 80 | 3.13 | 0.1197 | 0.3618 | 0.7243 | 0.0002 | 0.440 |
| 81 | 3.61 | 0.1022 | 0.2965 | 0.5912 | 0.0078 | 0.523 |
| 82 | 3.70 | 0.1404 | 0.4112 | 0.8207 | 0.0037 | 0.384 |
| 83 | 3.72 | 0.1072 | 0.3123 | 0.6229 | 0.0000 | 0.510 |
| 84 | 3.75 | 0.1487 | 0.4292 | 0.8552 | 0.0000 | 0.371 |
| 85 | 4.08 | 0.0172 | 0.0513 | 0.1026 | 0.0000 | 3.10 |
| 86 | 4.10 | 0.0139 | 0.0424 | 0.0850 | 0.0000 | 3.75 |
| 87 | 4.10 | 0.0140 | 0.0426 | 0.0853 | 0.0000 | 3.74 |
| 88 | 4.11 | 0.0099 | 0.0308 | 0.0619 | 0.0000 | 5.17 |
| 89 | 4.62 | 0.0281 | 0.0794 | 0.1580 | 0.0000 | 2.00 |
| 90 | 4.66 | 0.0057 | 0.0170 | 0.0341 | 0.0000 | 9.34 |
| 91 | 4.67 | 0.0334 | 0.0943 | 0.1875 | 0.0000 | 1.69 |
| 92 | 4.70 | 0.0484 | 0.1375 | 0.2736 | 0.0000 | 1.16 |
| 93 | 5.29 | 0.0094 | 0.0290 | 0.0582 | 0.0000 | 5.48 |
| 94 | 5.31 | 0.0159 | 0.0513 | 0.1035 | 0.0000 | 3.10 |
| 95 | 5.32 | 0.0141 | 0.0454 | 0.0915 | 0.0007 | 3.46 |
| 96 | 5.35 | 0.0082 | 0.0258 | 0.0519 | 0.0014 | 5.85 |
| 97 | 5.46 | 0.0067 | 0.0196 | 0.0392 | 0.0010 | 7.72 |
| 98 | 5.61 | 0.0098 | 0.0272 | 0.0539 | 0.0003 | 5.80 |
| 99 | 5.64 | 0.0090 | 0.0250 | 0.0497 | 0.0002 | 6.31 |
| 100 | 5.66 | 0.0047 | 0.0133 | 0.0264 | 0.0003 | 11.7 |
| 101 | 5.79 | 0.0070 | 0.0201 | 0.0401 | 0.0000 | 7.91 |
| 102 | 5.84 | 0.0099 | 0.0291 | 0.0581 | 0.0036 | 4.88 |
| 103 | 5.88 | 0.0157 | 0.0443 | 0.0881 | 0.0015 | 3.48 |
| 104 | 5.91 | 0.0135 | 0.0387 | 0.0770 | 0.0018 | 3.93 |
| 105 | 6.10 | 0.0150 | 0.0412 | 0.0816 | 0.0000 | 3.87 |
| 106 | 6.14 | 0.0602 | 0.1583 | 0.3122 | 0.0000 | 1.01 |
| 107 | 6.17 | 0.0063 | 0.0170 | 0.0336 | 0.0000 | 9.36 |
| 108 | 6.20 | 0.0053 | 0.0154 | 0.0307 | 0.0000 | 10.3 |
| 109 | 7.04 | 0.1575 | 0.5537 | 1.1276 | the rule fails | none |
| 110 | 7.29 | 0.0693 | 0.2381 | 0.4838 | 0.0004 | 0.667 |
| 111 | 7.52 | 0.2771 | 0.8977 | 1.8118 | 0.0000 | 0.177 |
| 112 | 8.31 | 0.0653 | 0.2167 | 0.4390 | 0.0209 | 0.670 |
| 113 | 8.52 | 0.1588 | 0.4689 | 0.9369 | 0.8930 | 0.117 |
| 114 | 8.70 | 0.1706 | 0.5023 | 1.0032 | 0.0609 | 0.283 |
| 115 | 8.86 | 0.1301 | 0.3887 | 0.7777 | 0.0090 | 0.400 |
| 116 | 8.94 | 0.1196 | 0.3434 | 0.6836 | 0.0000 | 0.463 |
| 117 | 9.23 | 0.1432 | 0.3848 | 0.7598 | 0.0119 | 0.401 |
| 118 | 9.42 | 0.1740 | 0.4588 | 0.9036 | 0.3511 | 0.197 |
| 119 | 9.50 | 0.1735 | 0.4620 | 0.9110 | 0.6812 | 0.139 |
| 120 | 9.63 | 0.3133 | 0.8379 | 1.6527 | the rule fails | none |

Over the whole mesh at 300 K, with the branches numbered by frequency and the means weighted by heat capacity:

| Branch | Mean THz | Heat capacity (kJ/(m³ K)) | Mean speed (km/s) | Mean width (THz) | Particle conductivity (mW/(m K)) |
| --- | --- | --- | --- | --- | --- |
| 1 | 0.42 | 9.5 | 0.588 | 0.0426 | 11.6 |
| 2 | 0.45 | 9.5 | 0.551 | 0.0452 | 8.3 |
| 3 | 0.49 | 9.5 | 0.520 | 0.0435 | 5.8 |
| 4 | 0.52 | 9.5 | 0.499 | 0.0448 | 5.3 |
| 5 | 0.56 | 9.5 | 0.441 | 0.0477 | 5.1 |
| 6 | 0.58 | 9.5 | 0.425 | 0.0507 | 3.7 |
| 7 | 0.61 | 9.5 | 0.387 | 0.0520 | 3.4 |
| 8 | 0.64 | 9.5 | 0.334 | 0.0541 | 1.8 |
| 9 | 0.66 | 9.5 | 0.335 | 0.0581 | 2.1 |
| 10 | 0.69 | 9.5 | 0.275 | 0.0580 | 1.5 |
| 11 | 0.71 | 9.5 | 0.261 | 0.0665 | 1.0 |
| 12 | 0.74 | 9.5 | 0.244 | 0.0620 | 0.9 |
| 13 | 0.76 | 9.5 | 0.225 | 0.0761 | 0.7 |
| 14 | 0.78 | 9.5 | 0.225 | 0.0676 | 0.7 |
| 15 | 0.80 | 9.5 | 0.205 | 0.0727 | 0.5 |
| 16 | 0.83 | 9.5 | 0.190 | 0.0759 | 0.4 |
| 17 | 0.85 | 9.5 | 0.176 | 0.0758 | 0.4 |
| 18 | 0.87 | 9.5 | 0.177 | 0.0739 | 0.3 |
| 19 | 0.89 | 9.5 | 0.170 | 0.0747 | 0.3 |
| 20 | 0.91 | 9.5 | 0.164 | 0.0695 | 0.3 |
| 21 | 0.92 | 9.5 | 0.157 | 0.0651 | 0.2 |
| 22 | 0.94 | 9.5 | 0.153 | 0.0576 | 0.3 |
| 23 | 0.96 | 9.5 | 0.154 | 0.0546 | 0.3 |
| 24 | 0.98 | 9.5 | 0.142 | 0.0563 | 0.3 |
| 25 | 0.99 | 9.5 | 0.143 | 0.0568 | 0.2 |
| 26 | 1.01 | 9.5 | 0.132 | 0.0557 | 0.2 |
| 27 | 1.03 | 9.5 | 0.123 | 0.0534 | 0.2 |
| 28 | 1.04 | 9.5 | 0.135 | 0.0535 | 0.2 |
| 29 | 1.06 | 9.5 | 0.134 | 0.0608 | 0.2 |
| 30 | 1.07 | 9.5 | 0.128 | 0.0625 | 0.2 |
| 31 | 1.09 | 9.5 | 0.145 | 0.0663 | 0.2 |
| 32 | 1.11 | 9.5 | 0.144 | 0.0733 | 0.2 |
| 33 | 1.13 | 9.5 | 0.132 | 0.0639 | 0.2 |
| 34 | 1.14 | 9.5 | 0.131 | 0.0653 | 0.2 |
| 35 | 1.17 | 9.5 | 0.141 | 0.0671 | 0.2 |
| 36 | 1.18 | 9.5 | 0.137 | 0.0735 | 0.2 |
| 37 | 1.21 | 9.5 | 0.142 | 0.0765 | 0.2 |
| 38 | 1.23 | 9.5 | 0.148 | 0.0825 | 0.2 |
| 39 | 1.26 | 9.5 | 0.163 | 0.0837 | 0.2 |
| 40 | 1.28 | 9.5 | 0.174 | 0.0845 | 0.3 |
| 41 | 1.31 | 9.5 | 0.184 | 0.1075 | 0.2 |
| 42 | 1.34 | 9.5 | 0.202 | 0.1429 | 0.3 |
| 43 | 1.36 | 9.5 | 0.206 | 0.1025 | 0.3 |
| 44 | 1.38 | 9.5 | 0.184 | 0.1298 | 0.2 |
| 45 | 1.40 | 9.5 | 0.201 | 0.1311 | 0.2 |
| 46 | 1.42 | 9.5 | 0.198 | 0.1473 | 0.2 |
| 47 | 1.44 | 9.5 | 0.193 | 0.1738 | 0.2 |
| 48 | 1.46 | 9.5 | 0.160 | 0.1798 | 0.1 |
| 49 | 1.48 | 9.5 | 0.182 | 0.1821 | 0.2 |
| 50 | 1.50 | 9.5 | 0.183 | 0.1656 | 0.2 |
| 51 | 1.53 | 9.5 | 0.181 | 0.2221 | 0.1 |
| 52 | 1.56 | 9.5 | 0.132 | 0.1882 | 0.1 |
| 53 | 1.58 | 9.5 | 0.122 | 0.1765 | 0.1 |
| 54 | 1.62 | 9.5 | 0.127 | 0.2042 | 0.1 |
| 55 | 1.65 | 9.5 | 0.102 | 0.1643 | 0.0 |
| 56 | 1.70 | 9.5 | 0.126 | 0.1254 | 0.1 |
| 57 | 1.74 | 9.5 | 0.122 | 0.0966 | 0.1 |
| 58 | 1.78 | 9.5 | 0.137 | 0.0868 | 0.2 |
| 59 | 1.80 | 9.5 | 0.121 | 0.0846 | 0.1 |
| 60 | 1.83 | 9.5 | 0.160 | 0.0922 | 0.2 |
| 61 | 1.85 | 9.5 | 0.150 | 0.0962 | 0.2 |
| 62 | 1.91 | 9.5 | 0.173 | 0.0617 | 0.4 |
| 63 | 1.95 | 9.5 | 0.179 | 0.0688 | 0.3 |
| 64 | 2.00 | 9.5 | 0.185 | 0.0830 | 0.3 |
| 65 | 2.18 | 9.4 | 0.149 | 0.2656 | 0.0 |
| 66 | 2.20 | 9.4 | 0.200 | 0.2966 | 0.1 |
| 67 | 2.25 | 9.4 | 0.104 | 0.2457 | 0.0 |
| 68 | 2.29 | 9.4 | 0.153 | 0.1713 | 0.1 |
| 69 | 2.39 | 9.4 | 0.135 | 0.1430 | 0.1 |
| 70 | 2.44 | 9.4 | 0.131 | 0.4172 | 0.1 |
| 71 | 2.49 | 9.4 | 0.183 | 0.2365 | 0.3 |
| 72 | 2.64 | 9.4 | 0.189 | 0.3015 | 0.1 |
| 73 | 2.75 | 9.4 | 0.055 | 0.2511 | 0.0 |
| 74 | 2.78 | 9.4 | 0.043 | 0.2136 | 0.0 |
| 75 | 2.79 | 9.4 | 0.050 | 0.2139 | 0.0 |
| 76 | 2.82 | 9.4 | 0.072 | 0.1960 | 0.0 |
| 77 | 2.90 | 9.4 | 0.046 | 0.3320 | 0.0 |
| 78 | 2.99 | 9.4 | 0.128 | 0.2267 | 0.0 |
| 79 | 3.06 | 9.4 | 0.087 | 0.2744 | 0.0 |
| 80 | 3.15 | 9.3 | 0.066 | 0.3203 | 0.0 |
| 81 | 3.61 | 9.3 | 0.047 | 0.3865 | 0.0 |
| 82 | 3.67 | 9.3 | 0.089 | 0.4069 | 0.0 |
| 83 | 3.69 | 9.3 | 0.044 | 0.4655 | 0.0 |
| 84 | 3.73 | 9.3 | 0.036 | 0.4367 | 0.0 |
| 85 | 4.08 | 9.2 | 0.026 | 0.0448 | 0.0 |
| 86 | 4.11 | 9.2 | 0.033 | 0.0491 | 0.0 |
| 87 | 4.11 | 9.2 | 0.034 | 0.0477 | 0.0 |
| 88 | 4.12 | 9.2 | 0.031 | 0.0491 | 0.0 |
| 89 | 4.60 | 9.1 | 0.034 | 0.0806 | 0.0 |
| 90 | 4.65 | 9.1 | 0.020 | 0.0539 | 0.0 |
| 91 | 4.66 | 9.1 | 0.024 | 0.0963 | 0.0 |
| 92 | 4.68 | 9.1 | 0.042 | 0.1839 | 0.0 |
| 93 | 5.36 | 9.0 | 0.133 | 0.0275 | 0.4 |
| 94 | 5.38 | 9.0 | 0.152 | 0.0289 | 0.5 |
| 95 | 5.39 | 9.0 | 0.155 | 0.0284 | 0.6 |
| 96 | 5.41 | 9.0 | 0.139 | 0.0226 | 0.6 |
| 97 | 5.47 | 9.0 | 0.084 | 0.0215 | 0.2 |
| 98 | 5.51 | 8.9 | 0.154 | 0.0295 | 0.5 |
| 99 | 5.54 | 8.9 | 0.178 | 0.0390 | 0.5 |
| 100 | 5.58 | 8.9 | 0.175 | 0.0522 | 0.6 |
| 101 | 5.83 | 8.9 | 0.093 | 0.0330 | 0.2 |
| 102 | 5.85 | 8.9 | 0.076 | 0.0361 | 0.1 |
| 103 | 5.87 | 8.9 | 0.084 | 0.0469 | 0.1 |
| 104 | 5.90 | 8.9 | 0.072 | 0.0396 | 0.1 |
| 105 | 6.11 | 8.8 | 0.030 | 0.1609 | 0.0 |
| 106 | 6.14 | 8.8 | 0.032 | 0.0997 | 0.0 |
| 107 | 6.17 | 8.8 | 0.035 | 0.0268 | 0.0 |
| 108 | 6.22 | 8.8 | 0.045 | 0.0185 | 0.1 |
| 109 | 7.04 | 8.6 | 0.031 | the rule fails | 0.0 |
| 110 | 7.46 | 8.5 | 0.342 | 0.6743 | 0.1 |
| 111 | 7.86 | 8.4 | 0.732 | 1.0228 | 0.3 |
| 112 | 8.34 | 8.2 | 0.238 | 1.0090 | 0.0 |
| 113 | 8.44 | 8.2 | 0.271 | 1.0214 | 0.0 |
| 114 | 8.55 | 8.2 | 0.253 | 1.3435 | 0.0 |
| 115 | 8.65 | 8.2 | 0.312 | 1.1801 | 0.1 |
| 116 | 9.01 | 8.1 | 0.158 | 1.1366 | 0.0 |
| 117 | 9.18 | 8.0 | 0.082 | 3.4276 | 0.0 |
| 118 | 9.34 | 8.0 | 0.367 | 0.7820 | 0.1 |
| 119 | 9.50 | 7.9 | 0.157 | 1.0744 | 0.0 |
| 120 | 9.66 | 7.9 | 0.142 | the rule fails | 0.0 |

The heat capacity comes to 1.11 MJ/(m³ K), and the last column to 0.0690 W/(m K). The mean mode moves at 0.17 km/s and has a width of 0.25 THz, against a mean spacing between branches of 9.76/120 = 0.081 THz. Weighted by the particle conductivity, the median speed is 0.70 km/s, the median lifetime 5.0 ps and the median mean free path 3.2 nm.

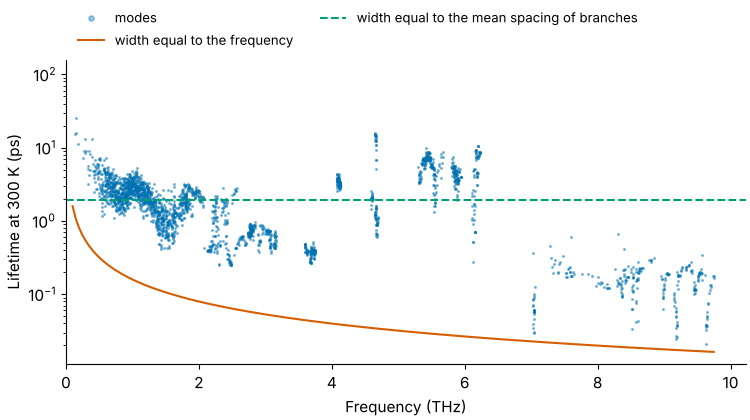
The lifetimes at 300 K of 2,500 modes of ordering F3-1, picked at random from the mesh's distinct wave vectors. Modes below the dashed line overlap their neighbours, as do some above it where branches crowd. Below the solid line a mode would hardly oscillate, and none of those drawn lies there. The short lifetimes in flat branches from 7.0 THz up are probably artefacts of the rule for isotopes, which fails there.

#### The conductivity

Conductivities are in W/(m K). x, y and z are the Cartesian axes in which the conventional cell's unit vectors are a = (1.000, 0.000, 0.000), b = (−0.389, 0.921, 0.000), c = (−0.007, −0.068, 0.998).

| T (K) | xx | yy | zz | yz | xz | xy | Mean as particles | Mean between branches | Mean in total | Width ÷ frequency, capped at 100%, mean by heat capacity |
| --- | --- | --- | --- | --- | --- | --- | --- | --- | --- | --- |
| 50 | 0.634 | 0.488 | 0.280 | 0.023 | −0.010 | 0.006 | 0.404 | 0.063 | 0.467 | 1.2% |
| 100 | 0.400 | 0.274 | 0.200 | 0.004 | −0.004 | 0.000 | 0.202 | 0.090 | 0.292 | 2.4% |
| 150 | 0.321 | 0.210 | 0.179 | −0.001 | −0.002 | −0.001 | 0.136 | 0.101 | 0.237 | 3.5% |
| 200 | 0.280 | 0.180 | 0.169 | −0.003 | −0.002 | −0.002 | 0.103 | 0.107 | 0.209 | 4.6% |
| 300 | 0.236 | 0.151 | 0.160 | −0.004 | −0.001 | −0.002 | 0.069 | 0.113 | 0.182 | 6.8% |
| 400 | 0.213 | 0.138 | 0.155 | −0.003 | 0.000 | −0.003 | 0.052 | 0.117 | 0.169 | 9.0% |
| 500 | 0.200 | 0.132 | 0.153 | −0.002 | 0.000 | −0.003 | 0.042 | 0.120 | 0.161 | 11.2% |
| 600 | 0.191 | 0.129 | 0.151 | −0.001 | 0.000 | −0.003 | 0.035 | 0.122 | 0.157 | 13.5% |
| 750 | 0.181 | 0.127 | 0.149 | 0.002 | 0.000 | −0.003 | 0.028 | 0.125 | 0.153 | 16.8% |
| 900 | 0.176 | 0.128 | 0.149 | 0.004 | 0.000 | −0.004 | 0.023 | 0.127 | 0.151 | 20.2% |

At 300 K the principal values are 0.149, 0.161 and 0.236, and the terms between branches give 62% of the mean. From 300 to 600 K the mean goes as T to the power −0.22, where particles with a classical heat capacity would give −1. The value at 50 K hangs on few modes, and is the least sure.

With the heat capacity C, the mean conductivity gives the diffusivity κ/C, which sets how fast a change of temperature spreads, and the effusivity √(κC), which sets how much heat a surface takes up.

| T (K) | κ (W/(m K)) | C (MJ/(m³ K)) | Diffusivity (mm²/s) | Effusivity (W √s/(m² K)) |
| --- | --- | --- | --- | --- |
| 100 | 0.292 | 0.928 | 0.314 | 520 |
| 300 | 0.182 | 1.11 | 0.164 | 450 |
| 600 | 0.157 | 1.14 | 0.138 | 420 |

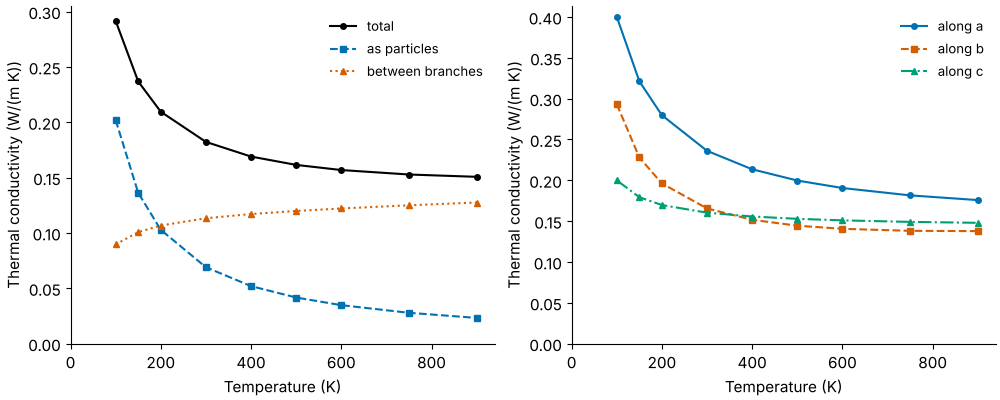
The lattice's thermal conductivity of ordering F3-1, from the first run (on a mesh, with Lorentzian lines), as the mean over directions with its two parts (left), and in total along the conventional cell's axes (right).

#### Which phonons carry it

| Frequency (THz) | Particle conductivity at 300 K (mW/(m K)) |
| --- | --- |
| 0.00 to 0.49 | 34.6 |
| 0.49 to 0.98 | 20.3 |
| 0.98 to 1.46 | 5.1 |
| 1.46 to 1.95 | 2.2 |
| 1.95 to 2.44 | 0.7 |
| 2.44 to 2.93 | 0.4 |
| 2.93 to 3.42 | 0.1 |
| 3.42 to 3.91 | 0.0 |
| 3.91 to 4.39 | 0.0 |
| 4.39 to 4.88 | 0.0 |
| 4.88 to 5.37 | 0.7 |
| 5.37 to 5.86 | 3.6 |
| 5.86 to 6.35 | 0.3 |
| 6.35 to 6.84 | 0.0 |
| 6.84 to 7.32 | 0.0 |
| 7.32 to 7.81 | 0.3 |
| 7.81 to 8.30 | 0.2 |
| 8.30 to 8.79 | 0.2 |
| 8.79 to 9.28 | 0.1 |
| 9.28 to 9.76 | 0.1 |

| Mean free path up to (nm) | Share of the particle conductivity |
| --- | --- |
| 0.060 | 0.3% |
| 0.12 | 1.1% |
| 0.24 | 3.5% |
| 0.48 | 9.7% |
| 0.96 | 22.1% |
| 1.9 | 35.7% |
| 3.9 | 55.8% |
| 7.7 | 74.4% |
| 15 | 88.6% |
| 31 | 97.1% |

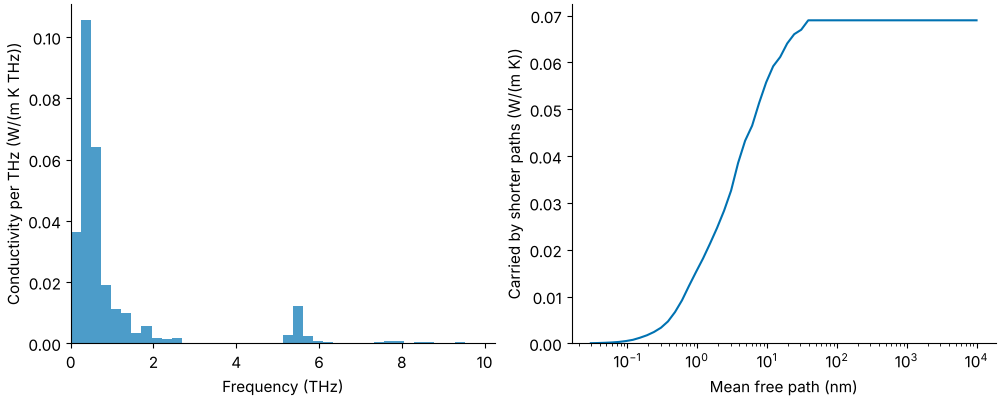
Which phonons of ordering F3-1 carry the particle part of the conductivity at 300 K, by frequency (left) and accumulated over mean free path (right). Half of it comes from under 0.5 THz, and half from paths shorter than 3.2 nm.

Walls a distance L apart add a rate of about v/L to each mode. This is the mean conductivity with them, taking the terms between branches as unchanged, beside that of an isotopically pure crystal.

| T (K) | Large crystal | L = 10 nm | L = 30 nm | L = 100 nm | L = 1,000 nm | No isotopes |
| --- | --- | --- | --- | --- | --- | --- |
| 100 | 0.292 | 0.191 | 0.230 | 0.263 | 0.288 | 0.293 |
| 300 | 0.182 | 0.162 | 0.172 | 0.179 | 0.182 | 0.183 |
| 600 | 0.157 | 0.150 | 0.154 | 0.156 | 0.157 | 0.157 |

#### Convergence

At 300 K, as means over directions in W/(m K):

| Run | Wave vectors | Range of the constants (Å) | As particles | Between branches | Total |
| --- | --- | --- | --- | --- | --- |
| Main | 160 | 6.99 | 0.069 | 0.113 | 0.182 |
| Coarser mesh | 48 | 6.99 | 0.069 | 0.114 | 0.182 |
| Coarser mesh and shorter range | 48 | 5.73 | 0.066 | 0.114 | 0.179 |

The conductivity of ordering F3-1 by mesh, at 300 K in W/(m K):

| Run | Wave vectors | Of those, on the line through Γ along the cell's longest repeat | Along that repeat | Along a | Along b | Along c | Mean | Largest share of the particle part in one mode and its images |
| --- | --- | --- | --- | --- | --- | --- | --- | --- |
| Main | 160 | 2 | 0.160 | 0.236 | 0.166 | 0.160 | 0.182 | 3% |
| Second run | 189 | 3 | 0.172 | 0.235 | 0.165 | 0.172 | 0.186 | 3% |

The bar below also uses the test against r²SCAN+rVV10 that was made for the thermal expansion, in which the potential's harmonic forces were 0.99 times DFT's, and its anharmonic ones 0.99 times.

The runs' differences give an error bar on the mean at 300 K. Where the finer mesh gives more, what a mesh misses is taken to go as its spacing. The particle part goes as the harmonic constants to the power 3.5, over the square of the cubic ones, and the coherence roughly as the root of the harmonic ones. Scaling each set to match DFT's forces gives the last two rows.

| Source | Arithmetic | Change (W/(m K)) |
| --- | --- | --- |
| Mesh, carried on to an endless one | (0.182 − 0.182)/(∛(160/48) − 1) | 0.000 |
| Range of the constants | 0.179 − 0.182 | −0.003 |
| The potential against DFT, in the particle part | 0.069 × (0.99²/0.99^3.5 − 1) | 0.001 |
| The potential against DFT, in the coherence | 0.113 × (1/√0.99 − 1) | 0.001 |

The root of the sum of their squares is 0.003 W/(m K).

A finite mesh misses the longest sound waves, and relaxation times treat collisions that keep the crystal momentum as if they resisted the flow. Both tend to make the value too low, and leaving out four-phonon scattering and defects makes it too high.

### Ordering F3-32

The structure (40 atoms in the primitive cell) is at rest in the potential, and its harmonic constants come from a supercell of 320 atoms.

#### How anharmonic it is

Six supercells were drawn at each temperature from the harmonic phonons' own distribution of displacements, with zero-point motion and without modes under 0.3 THz. The measure is the rms of the force that the harmonic constants miss, over the rms of the whole force. Perturbation theory is taken here to be rough where that passes 0.4.

| T (K) | All atoms | Li | Ag | In | I | Au |
| --- | --- | --- | --- | --- | --- | --- |
| 100 | 0.250 | 0.274 | 0.450 | 0.173 | 0.223 | 0.291 |
| 300 | 0.484 | 0.425 | 0.810 | 0.287 | 0.354 | 0.632 |
| 600 | 0.710 | 0.551 | 0.906 | 0.371 | 0.513 | 0.833 |

#### Third-order force constants

Each atom of the primitive cell was moved by ±0.03 Å along each axis, together with each atom within 6.98 Å of it, in a supercell of 240 atoms. That took 54,936 supercells. From the force F on a third atom, Φ = −[F(+,+) − F(+,−) − F(−,+) + F(−,−)]/(4h²), where h is the step. The constants were kept for the 28,950 ordered sets of three atoms, the first in the primitive cell, that all lie within that range of one another. They should not depend on the order of the three, and averaging over the orders changed them by 0.57%. They should also sum to zero over any one atom, since moving the whole crystal costs nothing. The cut-off breaks that rule slightly, and restoring it changed them by 0.43%.

#### Widths

A mode decays into two others, or merges with one, at a rate given by the golden rule, and its width is that rate over 2π. The sum runs over a mesh of 240 wave vectors, of which 122 are distinct, with tetrahedra for the conservation of energy. Natural isotopes add a width that doesn't depend on temperature. Widths here are full widths in THz, and a lifetime is τ = 1/(2π × width). These are the optical modes at Γ. The rule fails for a mode that is wider than its frequency, and overstates the isotopes' width in a flat branch. No separate long-range electric term is added to the phonons, so the splitting of longitudinal from transverse optical modes is missing at Γ and rough near it.

| Mode | THz | Width at 100 K | 300 K | 600 K | From isotopes | Lifetime at 300 K (ps) |
| --- | --- | --- | --- | --- | --- | --- |
| 4 | 0.27 | 0.0057 | 0.0174 | 0.0348 | 0.0000 | 9.16 |
| 5 | 0.28 | 0.0063 | 0.0193 | 0.0387 | 0.0000 | 8.23 |
| 6 | 0.35 | 0.0124 | 0.0379 | 0.0759 | 0.0000 | 4.20 |
| 7 | 0.36 | 0.0139 | 0.0424 | 0.0850 | 0.0000 | 3.75 |
| 8 | 0.51 | 0.0101 | 0.0309 | 0.0619 | 0.0000 | 5.16 |
| 9 | 0.52 | 0.0143 | 0.0438 | 0.0877 | 0.0000 | 3.64 |
| 10 | 0.52 | 0.0065 | 0.0203 | 0.0408 | 0.0000 | 7.84 |
| 11 | 0.55 | 0.0187 | 0.0574 | 0.1150 | 0.0000 | 2.77 |
| 12 | 0.63 | 0.0456 | 0.1398 | 0.2803 | 0.0000 | 1.14 |
| 13 | 0.66 | 0.0314 | 0.0961 | 0.1925 | 0.0000 | 1.66 |
| 14 | 0.72 | 0.0377 | 0.1155 | 0.2314 | 0.0000 | 1.38 |
| 15 | 0.73 | 0.0309 | 0.0944 | 0.1891 | 0.0000 | 1.69 |
| 16 | 0.77 | 0.0839 | 0.2560 | 0.5129 | 0.0000 | 0.622 |
| 17 | 0.79 | 0.0544 | 0.1662 | 0.3331 | 0.0000 | 0.957 |
| 18 | 0.82 | 0.0199 | 0.0608 | 0.1219 | 0.0000 | 2.62 |
| 19 | 0.86 | 0.0391 | 0.1196 | 0.2396 | 0.0000 | 1.33 |
| 20 | 0.88 | 0.0213 | 0.0650 | 0.1303 | 0.0000 | 2.45 |
| 21 | 0.92 | 0.0203 | 0.0618 | 0.1239 | 0.0000 | 2.57 |
| 22 | 0.93 | 0.0168 | 0.0525 | 0.1054 | 0.0000 | 3.03 |
| 23 | 0.95 | 0.0193 | 0.0601 | 0.1206 | 0.0000 | 2.65 |
| 24 | 1.00 | 0.0649 | 0.2001 | 0.4015 | 0.0000 | 0.795 |
| 25 | 1.02 | 0.0912 | 0.2779 | 0.5568 | 0.0000 | 0.573 |
| 26 | 1.04 | 0.0102 | 0.0327 | 0.0662 | 0.0000 | 4.86 |
| 27 | 1.04 | 0.0497 | 0.1539 | 0.3089 | 0.0000 | 1.03 |
| 28 | 1.06 | 0.0155 | 0.0490 | 0.0986 | 0.0000 | 3.25 |
| 29 | 1.08 | 0.0143 | 0.0441 | 0.0885 | 0.0000 | 3.61 |
| 30 | 1.09 | 0.0213 | 0.0659 | 0.1324 | 0.0000 | 2.41 |
| 31 | 1.11 | 0.0390 | 0.1207 | 0.2423 | 0.0000 | 1.32 |
| 32 | 1.15 | 0.0423 | 0.1304 | 0.2618 | 0.0000 | 1.22 |
| 33 | 1.15 | 0.0223 | 0.0691 | 0.1389 | 0.0000 | 2.30 |
| 34 | 1.17 | 0.0485 | 0.1467 | 0.2938 | 0.0000 | 1.08 |
| 35 | 1.20 | 0.0317 | 0.0960 | 0.1922 | 0.0000 | 1.66 |
| 36 | 1.21 | 0.0292 | 0.0890 | 0.1782 | 0.0000 | 1.79 |
| 37 | 1.25 | 0.0585 | 0.1763 | 0.3529 | 0.0000 | 0.902 |
| 38 | 1.26 | 0.0395 | 0.1194 | 0.2390 | 0.0001 | 1.33 |
| 39 | 1.30 | 0.0502 | 0.1515 | 0.3031 | 0.0000 | 1.05 |
| 40 | 1.31 | 0.0279 | 0.0849 | 0.1701 | 0.0000 | 1.87 |
| 41 | 1.32 | 0.0926 | 0.2792 | 0.5588 | 0.0000 | 0.570 |
| 42 | 1.38 | 0.0794 | 0.2400 | 0.4805 | 0.0000 | 0.663 |
| 43 | 1.39 | 0.1108 | 0.3332 | 0.6667 | 0.0000 | 0.478 |
| 44 | 1.40 | 0.1205 | 0.3615 | 0.7230 | 0.0000 | 0.440 |
| 45 | 1.43 | 0.1169 | 0.3503 | 0.7005 | 0.0000 | 0.454 |
| 46 | 1.47 | 0.0335 | 0.1009 | 0.2019 | 0.0000 | 1.58 |
| 47 | 1.49 | 0.0505 | 0.1532 | 0.3069 | 0.0000 | 1.04 |
| 48 | 1.51 | 0.0332 | 0.0999 | 0.1999 | 0.0000 | 1.59 |
| 49 | 1.54 | 0.0551 | 0.1650 | 0.3301 | 0.0000 | 0.964 |
| 50 | 1.55 | 0.0427 | 0.1284 | 0.2569 | 0.0000 | 1.24 |
| 51 | 1.59 | 0.0432 | 0.1297 | 0.2594 | 0.0000 | 1.23 |
| 52 | 1.60 | 0.0332 | 0.1002 | 0.2006 | 0.0000 | 1.59 |
| 53 | 1.62 | 0.0231 | 0.0693 | 0.1386 | 0.0000 | 2.30 |
| 54 | 1.63 | 0.0161 | 0.0500 | 0.1005 | 0.0000 | 3.18 |
| 55 | 1.66 | 0.0365 | 0.1100 | 0.2203 | 0.0000 | 1.45 |
| 56 | 1.66 | 0.0199 | 0.0610 | 0.1224 | 0.0000 | 2.61 |
| 57 | 1.68 | 0.0259 | 0.0796 | 0.1599 | 0.0000 | 2.00 |
| 58 | 1.71 | 0.0398 | 0.1194 | 0.2388 | 0.0000 | 1.33 |
| 59 | 1.76 | 0.0196 | 0.0590 | 0.1181 | 0.0000 | 2.70 |
| 60 | 1.77 | 0.0183 | 0.0560 | 0.1124 | 0.0000 | 2.84 |
| 61 | 1.79 | 0.0186 | 0.0564 | 0.1131 | 0.0000 | 2.82 |
| 62 | 1.82 | 0.0192 | 0.0580 | 0.1161 | 0.0000 | 2.74 |
| 63 | 1.89 | 0.0185 | 0.0570 | 0.1144 | 0.0000 | 2.79 |
| 64 | 1.93 | 0.0216 | 0.0651 | 0.1305 | 0.0000 | 2.44 |
| 65 | 2.23 | 0.0229 | 0.0721 | 0.1454 | 0.0000 | 2.21 |
| 66 | 2.30 | 0.0301 | 0.0913 | 0.1831 | 0.0000 | 1.74 |
| 67 | 2.32 | 0.0882 | 0.2705 | 0.5422 | 0.0001 | 0.588 |
| 68 | 2.34 | 0.0903 | 0.2768 | 0.5547 | 0.0001 | 0.575 |
| 69 | 2.38 | 0.0224 | 0.0673 | 0.1347 | 0.0000 | 2.37 |
| 70 | 2.42 | 0.0251 | 0.0758 | 0.1519 | 0.0000 | 2.10 |
| 71 | 2.60 | 0.1178 | 0.3586 | 0.7184 | 0.0005 | 0.443 |
| 72 | 2.60 | 0.1091 | 0.3330 | 0.6673 | 0.0005 | 0.477 |
| 73 | 2.74 | 0.0882 | 0.2686 | 0.5382 | 0.0006 | 0.591 |
| 74 | 2.74 | 0.0845 | 0.2613 | 0.5244 | 0.0009 | 0.607 |
| 75 | 2.76 | 0.0804 | 0.2463 | 0.4936 | 0.0005 | 0.645 |
| 76 | 2.77 | 0.0682 | 0.2092 | 0.4195 | 0.0008 | 0.758 |
| 77 | 3.05 | 0.0830 | 0.2475 | 0.4947 | 0.0004 | 0.642 |
| 78 | 3.08 | 0.0903 | 0.2702 | 0.5404 | 0.0006 | 0.588 |
| 79 | 3.10 | 0.1459 | 0.4434 | 0.8881 | 0.0003 | 0.359 |
| 80 | 3.17 | 0.1241 | 0.3725 | 0.7452 | 0.0014 | 0.426 |
| 81 | 3.69 | 0.1575 | 0.4591 | 0.9158 | 0.0016 | 0.345 |
| 82 | 3.72 | 0.1676 | 0.4863 | 0.9695 | 0.0057 | 0.323 |
| 83 | 3.77 | 0.1711 | 0.4952 | 0.9871 | 0.0000 | 0.321 |
| 84 | 3.78 | 0.1771 | 0.5143 | 1.0254 | 0.0046 | 0.307 |
| 85 | 4.08 | 0.0173 | 0.0518 | 0.1037 | 0.0000 | 3.07 |
| 86 | 4.10 | 0.0124 | 0.0380 | 0.0763 | 0.0000 | 4.18 |
| 87 | 4.11 | 0.0095 | 0.0297 | 0.0597 | 0.0000 | 5.36 |
| 88 | 4.12 | 0.0192 | 0.0560 | 0.1116 | 0.0000 | 2.84 |
| 89 | 4.61 | 0.0078 | 0.0228 | 0.0456 | 0.0000 | 6.97 |
| 90 | 4.68 | 0.0061 | 0.0186 | 0.0374 | 0.0000 | 8.54 |
| 91 | 4.69 | 0.0376 | 0.1070 | 0.2129 | 0.0000 | 1.49 |
| 92 | 4.69 | 0.0470 | 0.1336 | 0.2658 | 0.0000 | 1.19 |
| 93 | 5.30 | 0.0129 | 0.0390 | 0.0781 | 0.0000 | 4.08 |
| 94 | 5.30 | 0.0149 | 0.0446 | 0.0892 | 0.0003 | 3.54 |
| 95 | 5.32 | 0.0161 | 0.0493 | 0.0989 | 0.0003 | 3.21 |
| 96 | 5.36 | 0.0086 | 0.0258 | 0.0516 | 0.0016 | 5.81 |
| 97 | 5.44 | 0.0097 | 0.0282 | 0.0563 | 0.0008 | 5.48 |
| 98 | 5.57 | 0.0071 | 0.0199 | 0.0396 | 0.0002 | 7.92 |
| 99 | 5.62 | 0.0052 | 0.0149 | 0.0297 | 0.0001 | 10.6 |
| 100 | 5.66 | 0.0072 | 0.0201 | 0.0399 | 0.0004 | 7.78 |
| 101 | 5.80 | 0.0053 | 0.0153 | 0.0306 | 0.0003 | 10.2 |
| 102 | 5.84 | 0.0107 | 0.0310 | 0.0619 | 0.0011 | 4.95 |
| 103 | 5.89 | 0.0161 | 0.0455 | 0.0906 | 0.0039 | 3.22 |
| 104 | 5.93 | 0.0202 | 0.0573 | 0.1140 | 0.0012 | 2.72 |
| 105 | 6.12 | 0.0196 | 0.0615 | 0.1236 | 0.0000 | 2.59 |
| 106 | 6.15 | 0.0060 | 0.0161 | 0.0318 | 0.0000 | 9.88 |
| 107 | 6.16 | 0.0069 | 0.0183 | 0.0361 | 0.0000 | 8.70 |
| 108 | 6.18 | 0.0215 | 0.0805 | 0.1653 | 0.0008 | 1.96 |
| 109 | 6.45 | 0.0788 | 0.2758 | 0.5612 | 0.0000 | 0.577 |
| 110 | 7.22 | 0.1814 | 0.6168 | 1.2521 | 0.3278 | 0.168 |
| 111 | 7.39 | 0.1991 | 0.6551 | 1.3245 | 0.0000 | 0.243 |
| 112 | 8.32 | 0.0635 | 0.2134 | 0.4327 | 0.0586 | 0.585 |
| 113 | 8.47 | 0.1632 | 0.4907 | 0.9829 | 0.1224 | 0.260 |
| 114 | 8.66 | 0.1356 | 0.4155 | 0.8339 | 0.0000 | 0.383 |
| 115 | 8.86 | 0.1320 | 0.3960 | 0.7926 | 0.0414 | 0.364 |
| 116 | 9.09 | 0.2089 | 0.5769 | 1.1433 | 0.2286 | 0.198 |
| 117 | 9.30 | 0.1886 | 0.5086 | 1.0046 | the rule fails | none |
| 118 | 9.41 | 0.1580 | 0.4265 | 0.8424 | 0.8311 | 0.127 |
| 119 | 9.62 | 0.3498 | 0.9358 | 1.8458 | the rule fails | none |
| 120 | 9.81 | 0.2125 | 0.5626 | 1.1084 | 0.3793 | 0.169 |

Over the whole mesh at 300 K, with the branches numbered by frequency and the means weighted by heat capacity:

| Branch | Mean THz | Heat capacity (kJ/(m³ K)) | Mean speed (km/s) | Mean width (THz) | Particle conductivity (mW/(m K)) |
| --- | --- | --- | --- | --- | --- |
| 1 | 0.41 | 9.3 | 0.536 | 0.0527 | 7.5 |
| 2 | 0.44 | 9.5 | 0.537 | 0.0756 | 6.4 |
| 3 | 0.47 | 9.5 | 0.490 | 0.0801 | 3.6 |
| 4 | 0.51 | 9.5 | 0.504 | 0.0754 | 3.5 |
| 5 | 0.54 | 9.5 | 0.448 | 0.0683 | 3.7 |
| 6 | 0.57 | 9.5 | 0.420 | 0.0738 | 2.8 |
| 7 | 0.59 | 9.5 | 0.361 | 0.0810 | 2.3 |
| 8 | 0.62 | 9.5 | 0.325 | 0.0865 | 1.3 |
| 9 | 0.65 | 9.5 | 0.347 | 0.0893 | 1.6 |
| 10 | 0.67 | 9.5 | 0.296 | 0.0984 | 1.1 |
| 11 | 0.70 | 9.5 | 0.253 | 0.0964 | 0.5 |
| 12 | 0.72 | 9.5 | 0.218 | 0.0984 | 0.6 |
| 13 | 0.75 | 9.5 | 0.223 | 0.0986 | 0.6 |
| 14 | 0.77 | 9.5 | 0.187 | 0.1021 | 0.3 |
| 15 | 0.79 | 9.5 | 0.187 | 0.0927 | 0.3 |
| 16 | 0.81 | 9.5 | 0.197 | 0.0845 | 0.4 |
| 17 | 0.83 | 9.5 | 0.185 | 0.0827 | 0.4 |
| 18 | 0.85 | 9.5 | 0.184 | 0.0862 | 0.3 |
| 19 | 0.87 | 9.5 | 0.173 | 0.0776 | 0.3 |
| 20 | 0.89 | 9.5 | 0.143 | 0.0786 | 0.2 |
| 21 | 0.91 | 9.5 | 0.142 | 0.0763 | 0.2 |
| 22 | 0.93 | 9.5 | 0.150 | 0.0709 | 0.2 |
| 23 | 0.95 | 9.5 | 0.147 | 0.0720 | 0.2 |
| 24 | 0.97 | 9.5 | 0.123 | 0.0728 | 0.1 |
| 25 | 0.98 | 9.5 | 0.136 | 0.0735 | 0.2 |
| 26 | 1.00 | 9.5 | 0.126 | 0.0633 | 0.2 |
| 27 | 1.01 | 9.5 | 0.132 | 0.0610 | 0.2 |
| 28 | 1.03 | 9.5 | 0.113 | 0.0638 | 0.1 |
| 29 | 1.04 | 9.5 | 0.119 | 0.0674 | 0.1 |
| 30 | 1.06 | 9.5 | 0.115 | 0.0711 | 0.1 |
| 31 | 1.08 | 9.5 | 0.113 | 0.0750 | 0.1 |
| 32 | 1.10 | 9.5 | 0.126 | 0.0748 | 0.1 |
| 33 | 1.11 | 9.5 | 0.124 | 0.0685 | 0.2 |
| 34 | 1.13 | 9.5 | 0.119 | 0.0773 | 0.1 |
| 35 | 1.15 | 9.5 | 0.123 | 0.0898 | 0.1 |
| 36 | 1.17 | 9.5 | 0.125 | 0.0862 | 0.1 |
| 37 | 1.19 | 9.5 | 0.135 | 0.0814 | 0.2 |
| 38 | 1.20 | 9.5 | 0.150 | 0.0912 | 0.2 |
| 39 | 1.23 | 9.5 | 0.162 | 0.0978 | 0.2 |
| 40 | 1.25 | 9.5 | 0.167 | 0.1044 | 0.2 |
| 41 | 1.27 | 9.5 | 0.175 | 0.1171 | 0.2 |
| 42 | 1.29 | 9.5 | 0.179 | 0.1490 | 0.2 |
| 43 | 1.32 | 9.5 | 0.178 | 0.2642 | 0.1 |
| 44 | 1.35 | 9.5 | 0.162 | 0.2671 | 0.1 |
| 45 | 1.37 | 9.5 | 0.189 | 0.2440 | 0.1 |
| 46 | 1.39 | 9.5 | 0.187 | 0.2117 | 0.1 |
| 47 | 1.41 | 9.5 | 0.179 | 0.1977 | 0.2 |
| 48 | 1.43 | 9.5 | 0.177 | 0.2382 | 0.1 |
| 49 | 1.46 | 9.5 | 0.228 | 0.2160 | 0.2 |
| 50 | 1.48 | 9.5 | 0.211 | 0.1910 | 0.2 |
| 51 | 1.50 | 9.5 | 0.223 | 0.2124 | 0.3 |
| 52 | 1.53 | 9.5 | 0.204 | 0.1396 | 0.2 |
| 53 | 1.58 | 9.5 | 0.149 | 0.0868 | 0.2 |
| 54 | 1.62 | 9.5 | 0.106 | 0.1052 | 0.1 |
| 55 | 1.65 | 9.5 | 0.087 | 0.1034 | 0.0 |
| 56 | 1.69 | 9.5 | 0.126 | 0.0971 | 0.1 |
| 57 | 1.73 | 9.5 | 0.126 | 0.1249 | 0.1 |
| 58 | 1.76 | 9.5 | 0.130 | 0.0985 | 0.1 |
| 59 | 1.80 | 9.5 | 0.118 | 0.0887 | 0.1 |
| 60 | 1.82 | 9.5 | 0.103 | 0.0790 | 0.1 |
| 61 | 1.84 | 9.5 | 0.116 | 0.0885 | 0.1 |
| 62 | 1.91 | 9.5 | 0.174 | 0.0644 | 0.4 |
| 63 | 1.94 | 9.4 | 0.162 | 0.0705 | 0.2 |
| 64 | 2.03 | 9.4 | 0.217 | 0.0980 | 0.4 |
| 65 | 2.20 | 9.4 | 0.213 | 0.2393 | 0.1 |
| 66 | 2.25 | 9.4 | 0.191 | 0.2064 | 0.1 |
| 67 | 2.29 | 9.4 | 0.192 | 0.2307 | 0.1 |
| 68 | 2.38 | 9.4 | 0.125 | 0.1240 | 0.1 |
| 69 | 2.43 | 9.4 | 0.183 | 0.1090 | 0.3 |
| 70 | 2.52 | 9.4 | 0.240 | 0.0839 | 0.5 |
| 71 | 2.61 | 9.4 | 0.148 | 0.3182 | 0.0 |
| 72 | 2.64 | 9.4 | 0.129 | 0.2802 | 0.0 |
| 73 | 2.73 | 9.4 | 0.023 | 0.2763 | 0.0 |
| 74 | 2.75 | 9.4 | 0.046 | 0.2510 | 0.0 |
| 75 | 2.77 | 9.4 | 0.057 | 0.2240 | 0.0 |
| 76 | 2.80 | 9.4 | 0.087 | 0.2190 | 0.0 |
| 77 | 3.04 | 9.3 | 0.115 | 0.3304 | 0.0 |
| 78 | 3.08 | 9.3 | 0.058 | 0.3244 | 0.0 |
| 79 | 3.15 | 9.3 | 0.078 | 0.3305 | 0.0 |
| 80 | 3.17 | 9.3 | 0.043 | 0.3369 | 0.0 |
| 81 | 3.65 | 9.3 | 0.088 | 0.4706 | 0.0 |
| 82 | 3.68 | 9.3 | 0.076 | 0.4927 | 0.0 |
| 83 | 3.73 | 9.2 | 0.057 | 0.5256 | 0.0 |
| 84 | 3.78 | 9.2 | 0.033 | 0.5596 | 0.0 |
| 85 | 4.08 | 9.2 | 0.027 | 0.0434 | 0.0 |
| 86 | 4.11 | 9.2 | 0.035 | 0.0445 | 0.0 |
| 87 | 4.12 | 9.2 | 0.033 | 0.0469 | 0.0 |
| 88 | 4.14 | 9.2 | 0.056 | 0.0665 | 0.0 |
| 89 | 4.61 | 9.1 | 0.048 | 0.0303 | 0.0 |
| 90 | 4.66 | 9.1 | 0.044 | 0.1035 | 0.0 |
| 91 | 4.67 | 9.1 | 0.043 | 0.0911 | 0.0 |
| 92 | 4.68 | 9.1 | 0.034 | 0.0992 | 0.0 |
| 93 | 5.36 | 9.0 | 0.133 | 0.0361 | 0.3 |
| 94 | 5.38 | 9.0 | 0.134 | 0.0487 | 0.3 |
| 95 | 5.40 | 9.0 | 0.148 | 0.0378 | 0.4 |
| 96 | 5.41 | 9.0 | 0.134 | 0.0341 | 0.4 |
| 97 | 5.46 | 8.9 | 0.108 | 0.0422 | 0.2 |
| 98 | 5.49 | 8.9 | 0.148 | 0.0541 | 0.3 |
| 99 | 5.53 | 8.9 | 0.177 | 0.0537 | 0.4 |
| 100 | 5.57 | 8.9 | 0.173 | 0.0392 | 0.9 |
| 101 | 5.83 | 8.9 | 0.101 | 0.0279 | 0.2 |
| 102 | 5.86 | 8.9 | 0.065 | 0.0446 | 0.1 |
| 103 | 5.89 | 8.9 | 0.071 | 0.0504 | 0.1 |
| 104 | 5.92 | 8.8 | 0.069 | 0.0567 | 0.1 |
| 105 | 6.15 | 8.8 | 0.060 | 0.0293 | 0.1 |
| 106 | 6.16 | 8.8 | 0.047 | 0.0209 | 0.1 |
| 107 | 6.18 | 8.8 | 0.029 | 0.0283 | 0.0 |
| 108 | 6.22 | 8.8 | 0.085 | 0.0374 | 0.2 |
| 109 | 6.49 | 8.7 | 0.072 | 1.0958 | 0.0 |
| 110 | 7.30 | 8.5 | 0.190 | 0.8958 | 0.0 |
| 111 | 7.77 | 8.4 | 0.786 | 0.8317 | 0.5 |
| 112 | 8.28 | 8.2 | 0.303 | 0.8429 | 0.1 |
| 113 | 8.47 | 8.2 | 0.213 | 1.1939 | 0.0 |
| 114 | 8.60 | 8.2 | 0.155 | 1.5678 | 0.0 |
| 115 | 8.73 | 8.1 | 0.157 | 1.4354 | 0.0 |
| 116 | 8.91 | 8.1 | 0.404 | 0.8395 | 0.1 |
| 117 | 9.31 | 7.9 | 0.142 | the rule fails | 0.0 |
| 118 | 9.47 | 7.9 | 0.233 | 0.9779 | 0.0 |
| 119 | 9.64 | 7.8 | 0.151 | the rule fails | 0.0 |
| 120 | 9.76 | 7.8 | 0.377 | 1.2115 | 0.1 |

The heat capacity comes to 1.11 MJ/(m³ K), and the last column to 0.0515 W/(m K). The mean mode moves at 0.17 km/s and has a width of 0.23 THz, against a mean spacing between branches of 9.99/120 = 0.083 THz. Weighted by the particle conductivity, the median speed is 0.70 km/s, the median lifetime 3.7 ps and the median mean free path 2.2 nm.

#### The conductivity

Conductivities are in W/(m K). x, y and z are the Cartesian axes in which the conventional cell's unit vectors are a = (1.000, 0.000, 0.000), b = (0.399, 0.917, 0.004), c = (0.001, 0.067, 0.998).

| T (K) | xx | yy | zz | yz | xz | xy | Mean as particles | Mean between branches | Mean in total | Width ÷ frequency, capped at 100%, mean by heat capacity |
| --- | --- | --- | --- | --- | --- | --- | --- | --- | --- | --- |
| 50 | 0.460 | 0.335 | 0.262 | −0.034 | 0.009 | 0.000 | 0.289 | 0.064 | 0.352 | 1.5% |
| 100 | 0.318 | 0.204 | 0.190 | −0.011 | 0.005 | −0.001 | 0.148 | 0.089 | 0.237 | 2.8% |
| 150 | 0.266 | 0.164 | 0.171 | −0.004 | 0.003 | −0.001 | 0.101 | 0.100 | 0.201 | 4.0% |
| 200 | 0.238 | 0.146 | 0.163 | −0.001 | 0.003 | −0.001 | 0.076 | 0.106 | 0.182 | 5.3% |
| 300 | 0.207 | 0.129 | 0.154 | 0.002 | 0.002 | −0.001 | 0.051 | 0.112 | 0.163 | 7.9% |
| 400 | 0.191 | 0.123 | 0.149 | 0.002 | 0.001 | −0.001 | 0.039 | 0.115 | 0.154 | 10.4% |
| 500 | 0.181 | 0.120 | 0.146 | 0.001 | 0.001 | −0.001 | 0.031 | 0.118 | 0.149 | 13.0% |
| 600 | 0.174 | 0.119 | 0.145 | 0.000 | 0.001 | −0.001 | 0.026 | 0.120 | 0.146 | 15.6% |
| 750 | 0.168 | 0.121 | 0.143 | −0.002 | 0.001 | −0.001 | 0.021 | 0.123 | 0.144 | 19.5% |
| 900 | 0.164 | 0.123 | 0.143 | −0.005 | 0.001 | 0.000 | 0.017 | 0.126 | 0.143 | 23.3% |

At 300 K the principal values are 0.129, 0.154 and 0.207, and the terms between branches give 68% of the mean. From 300 to 600 K the mean goes as T to the power −0.16, where particles with a classical heat capacity would give −1. The value at 50 K hangs on few modes, and is the least sure.

With the heat capacity C, the mean conductivity gives the diffusivity κ/C, which sets how fast a change of temperature spreads, and the effusivity √(κC), which sets how much heat a surface takes up.

| T (K) | κ (W/(m K)) | C (MJ/(m³ K)) | Diffusivity (mm²/s) | Effusivity (W √s/(m² K)) |
| --- | --- | --- | --- | --- |
| 100 | 0.237 | 0.926 | 0.256 | 470 |
| 300 | 0.163 | 1.11 | 0.147 | 430 |
| 600 | 0.146 | 1.13 | 0.129 | 410 |

#### Which phonons carry it

| Frequency (THz) | Particle conductivity at 300 K (mW/(m K)) |
| --- | --- |
| 0.00 to 0.50 | 26.7 |
| 0.50 to 1.00 | 12.1 |
| 1.00 to 1.50 | 3.6 |
| 1.50 to 2.00 | 2.4 |
| 2.00 to 2.50 | 1.2 |
| 2.50 to 3.00 | 0.3 |
| 3.00 to 3.50 | 0.0 |
| 3.50 to 4.00 | 0.0 |
| 4.00 to 4.50 | 0.1 |
| 4.50 to 5.00 | 0.1 |
| 5.00 to 5.50 | 1.8 |
| 5.50 to 5.99 | 1.9 |
| 5.99 to 6.49 | 0.4 |
| 6.49 to 6.99 | 0.0 |
| 6.99 to 7.49 | 0.1 |
| 7.49 to 7.99 | 0.4 |
| 7.99 to 8.49 | 0.1 |
| 8.49 to 8.99 | 0.1 |
| 8.99 to 9.49 | 0.0 |
| 9.49 to 9.99 | 0.1 |

| Mean free path up to (nm) | Share of the particle conductivity |
| --- | --- |
| 0.060 | 0.4% |
| 0.12 | 1.6% |
| 0.24 | 5.6% |
| 0.48 | 14.8% |
| 0.96 | 31.1% |
| 1.9 | 46.0% |
| 3.9 | 63.8% |
| 7.7 | 80.5% |
| 15 | 91.3% |
| 31 | 97.7% |

Walls a distance L apart add a rate of about v/L to each mode. This is the mean conductivity with them, taking the terms between branches as unchanged, beside that of an isotopically pure crystal.

| T (K) | Large crystal | L = 10 nm | L = 30 nm | L = 100 nm | L = 1,000 nm | No isotopes |
| --- | --- | --- | --- | --- | --- | --- |
| 100 | 0.237 | 0.171 | 0.198 | 0.219 | 0.235 | 0.238 |
| 300 | 0.163 | 0.150 | 0.157 | 0.161 | 0.163 | 0.164 |
| 600 | 0.146 | 0.142 | 0.144 | 0.146 | 0.146 | 0.146 |

#### Convergence

At 300 K, as means over directions in W/(m K):

| Run | Wave vectors | Range of the constants (Å) | As particles | Between branches | Total |
| --- | --- | --- | --- | --- | --- |
| Main | 240 | 6.98 | 0.051 | 0.112 | 0.163 |
| Coarser mesh | 48 | 6.98 | 0.050 | 0.113 | 0.164 |
| Coarser mesh and shorter range | 48 | 5.72 | 0.049 | 0.113 | 0.162 |

The runs' differences give an error bar on the mean at 300 K. Where the finer mesh gives more, what a mesh misses is taken to go as its spacing.

| Source | Arithmetic | Change (W/(m K)) |
| --- | --- | --- |
| Mesh | 0.164 − 0.163 | 0.001 |
| Range of the constants | 0.162 − 0.164 | −0.002 |

The root of the sum of their squares is 0.002 W/(m K).

A finite mesh misses the longest sound waves, and relaxation times treat collisions that keep the crystal momentum as if they resisted the flow. Both tend to make the value too low, and leaving out four-phonon scattering and defects makes it too high.

### The polymorph's values

| T (K) | Mean over directions (W/(m K)) | Share from coherence between branches | Spread among orderings |
| --- | --- | --- | --- |
| 100 | 0.278 | 32% | 0.024 |
| 200 | 0.202 | 53% | 0.012 |
| 300 | 0.177 | 64% | 0.0082 |
| 600 | 0.154 | 79% | 0.0047 |
| 900 | 0.149 | 85% | 0.0033 |

At 300 K the mean is 0.177 ± 0.003 W/(m K). That bar is the mean's alone, and covers the mesh and the range of the third-order constants, but those constants weren't tested against DFT for ordering F3-32. It doesn't cover the harmonic supercell's size, four-phonon scattering, the shift of frequencies with temperature or defects, which may matter more.

At 300 K ordering F3-1 conducts 0.236, 0.166 and 0.160 W/(m K) along its conventional axes a, b and c. Half of its particle part comes from mean free paths under 3.2 nm, and grains of 30 nm would bring the average over the orderings down to 0.168 W/(m K).

The error bar is the weighted mean of the orderings' own, which are 0.003 for ordering F3-1 and 0.002 for ordering F3-32. The main mesh of ordering F3-1 misses the sound waves that run straight along the cell's longest repeat. It gives 0.160 W/(m K) that way at 300 K, against 0.172 on 189 wave vectors, which include them, and the mean goes from 0.182 to 0.186. A mesh that is fine along that line and coarse across it can overstate those waves instead. The bar doesn't cover this, and the anisotropy and the course with temperature in that direction are no surer than these differences. The formula for the coherence counts beating within one layer, chain or molecular unit as flow, even where no force joins that unit to the next. So it can overstate the conductivity across weak bonds, and with it the mean, which the bar doesn't cover. In ordering F3-1 40% of the rms force at 300 K isn't harmonic, so its values at that temperature and above are rough. In ordering F3-32 48% of the rms force at 300 K isn't harmonic, so its values at that temperature and above are rough. For Ag in ordering F3-32 45% of the rms force isn't harmonic at 100 K, so that element's motion is rough from there. No separate long-range electric term is added to the phonons, so the splitting of longitudinal from transverse optical modes is missing at Γ and rough near it. The values are for a perfect crystal, and assume that the phase survives at each temperature.



Further known sources of error: the mesh of k-points or wave vectors; the Lorentzian lines, which overstate the terms between branches.

## Inelastic neutron scattering of polymorph F3

The phonons here are calculated in the learned interatomic potential that was used for the structure search.

A neutron that creates a phonon loses that phonon's energy, so the scattering at each momentum transfer Q maps the spectrum. For one mode of angular frequency ω and eigenvector e, the strength is |Σ b·exp(−Q·U·Q/2)·(Q·e)/√m|²·(n + 1)·ħ/(2ω). Σ runs over the primitive cell's N atoms, b is the natural element's coherent scattering length in pymatgen's table, U the atom's mean square displacement, m its mass and n the mode's occupation. The dynamical matrix is taken at Q with the atoms' positions in its phases, so e already holds the phase factor through which the atoms interfere. S(Q, E) is the sum of the strengths in an energy bin, averaged over the directions of Q, and divided by N and by the bin's width. Modes under 0.1 THz are left out.

Polymorph F3 is an ensemble of orderings. This covers ordering F3-1 (P1, 40 atoms) and ordering F3-32 (P1, 40 atoms), which stand for 73% and 25% of its weight at 300 K, each for itself and for any uncalculated orderings that are assigned to it.

### Ordering F3-1

The phonons are the learned potential's, from a supercell of 320 atoms. In each of 40 shells of Q, 0.25 1/Å thick, 100 vectors were drawn at random. The table gives S(Q, E) in thousandths of fm² per meV and atom, averaged over ranges of Q in 1/Å. Empty rows are skipped. Below the optical modes the scattering comes from few of the vectors, and is the least sure. Warming fills the low modes, but its thermal factor also weakens every one-phonon line, so the warm spectrum can lie under the cold one at high energies.

| Energy (meV) | 20 K, Q 0 to 2 | 20 K, Q 2 to 4 | 20 K, Q 4 to 6 | 20 K, Q 6 to 8 | 20 K, Q 8 to 10 | 300 K, Q 2 to 10 |
| --- | --- | --- | --- | --- | --- | --- |
| 0.0 to 1.0 | 7.9 | 38.2 | 80.3 | 142.7 | 182.4 | 287.7 |
| 1.0 to 2.1 | 11.3 | 78.3 | 224.8 | 401.8 | 586.2 | 594.0 |
| 2.1 to 3.1 | 20.3 | 166.1 | 427.3 | 760.6 | 1061.7 | 926.8 |
| 3.1 to 4.2 | 18.1 | 157.2 | 385.4 | 684.7 | 955.2 | 691.7 |
| 4.2 to 5.2 | 13.4 | 108.3 | 283.0 | 494.0 | 706.2 | 419.1 |
| 5.2 to 6.3 | 9.6 | 68.8 | 176.8 | 309.4 | 478.4 | 229.0 |
| 6.3 to 7.3 | 5.1 | 40.6 | 103.3 | 179.1 | 276.0 | 122.8 |
| 7.3 to 8.4 | 2.9 | 25.1 | 65.1 | 112.1 | 165.7 | 70.6 |
| 8.4 to 9.4 | 1.9 | 14.4 | 37.3 | 69.0 | 98.0 | 34.7 |
| 9.4 to 10.5 | 1.8 | 12.2 | 29.8 | 54.5 | 77.2 | 25.9 |
| 10.5 to 11.5 | 2.4 | 13.1 | 34.0 | 55.8 | 79.6 | 23.8 |
| 11.5 to 12.6 | 2.0 | 11.2 | 26.5 | 46.1 | 69.4 | 19.3 |
| 12.6 to 13.6 | 1.0 | 5.1 | 13.8 | 23.3 | 31.7 | 9.0 |
| 14.7 to 15.7 | 2.4 | 10.9 | 24.8 | 48.2 | 68.9 | 15.4 |
| 16.8 to 17.8 | 1.0 | 8.3 | 20.1 | 35.9 | 56.3 | 13.6 |
| 18.9 to 19.9 | 1.2 | 6.9 | 17.7 | 31.4 | 46.4 | 10.0 |
| 21.0 to 22.0 | 0.1 | 0.5 | 1.4 | 2.7 | 4.3 | 0.9 |
| 22.0 to 23.1 | 1.9 | 7.7 | 20.2 | 37.0 | 54.3 | 12.2 |
| 23.1 to 24.1 | 0.4 | 1.6 | 4.0 | 7.4 | 11.6 | 2.4 |
| 24.1 to 25.2 | 0.8 | 3.2 | 8.0 | 14.7 | 22.6 | 4.7 |
| 25.2 to 26.2 | 1.6 | 5.5 | 15.2 | 29.0 | 41.4 | 7.1 |
| 28.3 to 29.4 | 0.4 | 2.6 | 5.3 | 7.5 | 8.4 | 1.8 |
| 29.4 to 30.4 | 0.1 | 0.6 | 1.4 | 2.0 | 1.9 | 0.5 |
| 30.4 to 31.5 | 0.3 | 2.1 | 4.8 | 6.8 | 7.5 | 1.5 |
| 31.5 to 32.5 | 0.1 | 0.6 | 1.4 | 1.8 | 1.8 | 0.4 |
| 32.5 to 33.6 | 0.1 | 0.7 | 2.1 | 2.7 | 2.9 | 0.6 |
| 33.6 to 34.6 | 0.3 | 2.2 | 5.1 | 8.4 | 9.8 | 2.0 |
| 34.6 to 35.7 | 0.6 | 4.9 | 11.6 | 16.4 | 19.5 | 4.2 |
| 35.7 to 36.7 | 0.1 | 0.9 | 2.3 | 3.7 | 4.6 | 0.9 |
| 36.7 to 37.8 | 0.3 | 1.9 | 4.2 | 6.2 | 7.4 | 1.4 |
| 37.8 to 38.8 | 0.4 | 3.1 | 6.8 | 10.2 | 11.9 | 2.3 |
| 38.8 to 39.9 | 0.5 | 3.1 | 7.6 | 11.7 | 12.9 | 2.5 |
| 39.9 to 40.9 | 0.1 | 1.0 | 2.2 | 3.5 | 3.8 | 0.8 |

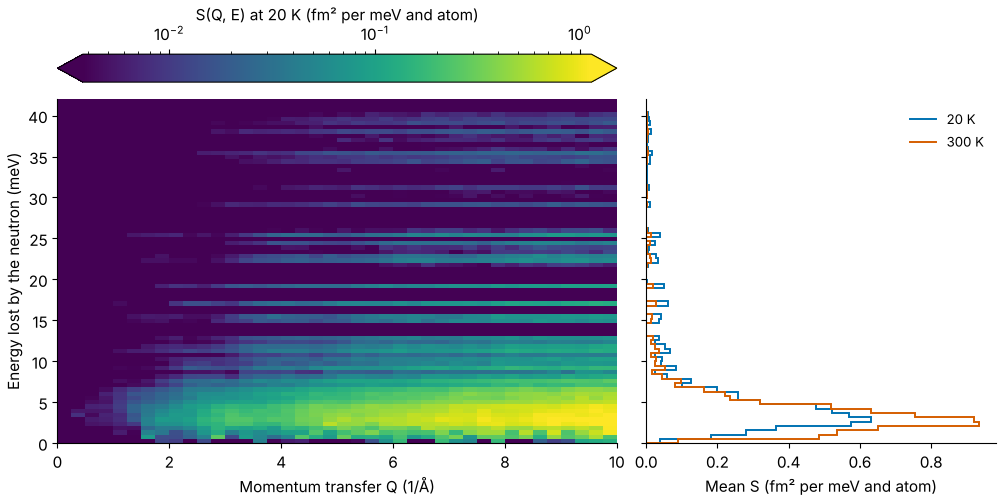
The coherent one-phonon scattering by a powder of ordering F3-1 at 20 K (left, on a logarithmic scale), and its mean over Q from 2 to 10 1/Å at two temperatures (right). The speckle comes from sampling 100 vectors in each shell of Q.

These are the peaks of the mean spectrum at 20 K. A peak is a bin, 0.52 meV wide, that stands over three combined standard errors above the dip between it and any higher one. The search starts after the first bin that lies wholly above 0.1 THz, and at most the ten highest are listed.

| Energy (meV) | THz | S (fm² per meV and atom) | Standard error of S over ten batches of directions |
| --- | --- | --- | --- |
| 2.9 | 0.70 | 0.6316 | ±0.0099 |
| 7.6 | 1.84 | 0.1250 | ±0.0030 |
| 9.2 | 2.22 | 0.0839 | ±0.0019 |
| 11.3 | 2.73 | 0.0675 | ±0.0017 |
| 12.9 | 3.11 | 0.0369 | ±0.0006 |
| 15.5 | 3.74 | 0.0408 | ±0.0007 |
| 17.1 | 4.12 | 0.0603 | ±0.0008 |
| 19.2 | 4.63 | 0.0498 | ±0.0008 |
| 22.3 | 5.39 | 0.0332 | ±0.0006 |
| 25.5 | 6.15 | 0.0391 | ±0.0009 |

### Ordering F3-32

The phonons are the learned potential's, from a supercell of 320 atoms. In each of 40 shells of Q, 0.25 1/Å thick, 100 vectors were drawn at random. The table gives S(Q, E) in thousandths of fm² per meV and atom, averaged over ranges of Q in 1/Å. Empty rows are skipped. Below the optical modes the scattering comes from few of the vectors, and is the least sure. Warming fills the low modes, but its thermal factor also weakens every one-phonon line, so the warm spectrum can lie under the cold one at high energies.

| Energy (meV) | 20 K, Q 0 to 2 | 20 K, Q 2 to 4 | 20 K, Q 4 to 6 | 20 K, Q 6 to 8 | 20 K, Q 8 to 10 | 300 K, Q 2 to 10 |
| --- | --- | --- | --- | --- | --- | --- |
| 0.0 to 1.1 | 5.5 | 31.3 | 89.8 | 174.8 | 412.8 | 330.8 |
| 1.1 to 2.1 | 14.5 | 94.3 | 270.9 | 461.5 | 681.5 | 665.3 |
| 2.1 to 3.2 | 19.8 | 178.3 | 468.5 | 807.0 | 1144.3 | 946.4 |
| 3.2 to 4.3 | 18.0 | 148.0 | 375.6 | 654.7 | 925.9 | 627.2 |
| 4.3 to 5.4 | 14.2 | 110.5 | 278.7 | 484.9 | 698.8 | 393.9 |
| 5.4 to 6.4 | 7.8 | 59.8 | 153.0 | 274.1 | 385.7 | 188.0 |
| 6.4 to 7.5 | 4.1 | 38.4 | 95.1 | 175.1 | 247.1 | 111.2 |
| 7.5 to 8.6 | 2.2 | 17.5 | 43.8 | 76.9 | 110.6 | 47.1 |
| 8.6 to 9.7 | 1.7 | 12.0 | 29.3 | 54.9 | 77.4 | 26.5 |
| 9.7 to 10.7 | 1.5 | 11.5 | 28.4 | 49.2 | 73.0 | 23.5 |
| 10.7 to 11.8 | 3.6 | 18.9 | 46.9 | 80.7 | 118.9 | 32.1 |
| 11.8 to 12.9 | 1.1 | 5.8 | 14.2 | 25.5 | 37.5 | 9.6 |
| 12.9 to 14.0 | 1.0 | 5.6 | 13.9 | 23.0 | 34.8 | 9.1 |
| 14.0 to 15.0 | 0.2 | 0.8 | 1.9 | 3.6 | 5.1 | 1.2 |
| 15.0 to 16.1 | 2.2 | 9.5 | 22.6 | 42.1 | 62.5 | 13.1 |
| 16.1 to 17.2 | 1.0 | 7.4 | 17.9 | 31.2 | 47.5 | 11.9 |
| 17.2 to 18.3 | 0.1 | 0.6 | 1.5 | 2.6 | 3.9 | 1.0 |
| 18.3 to 19.3 | 0.8 | 4.8 | 11.6 | 20.2 | 31.1 | 6.3 |
| 19.3 to 20.4 | 0.3 | 1.9 | 5.4 | 8.8 | 13.9 | 2.7 |
| 21.5 to 22.5 | 1.0 | 4.9 | 12.1 | 22.5 | 34.4 | 7.5 |
| 22.5 to 23.6 | 1.0 | 4.0 | 10.6 | 19.7 | 30.5 | 6.4 |
| 23.6 to 24.7 | 1.0 | 4.1 | 10.5 | 19.4 | 30.5 | 6.1 |
| 24.7 to 25.8 | 1.4 | 4.4 | 13.0 | 25.2 | 36.5 | 5.6 |
| 25.8 to 26.8 | 0.3 | 1.7 | 4.2 | 6.7 | 7.8 | 1.5 |
| 26.8 to 27.9 | 0.2 | 1.3 | 2.6 | 3.5 | 4.7 | 0.8 |
| 29.0 to 30.1 | 0.1 | 0.8 | 1.9 | 2.2 | 2.7 | 0.6 |
| 30.1 to 31.1 | 0.3 | 2.1 | 4.3 | 6.4 | 7.2 | 1.4 |
| 31.1 to 32.2 | 0.1 | 0.5 | 1.3 | 2.0 | 1.8 | 0.4 |
| 32.2 to 33.3 | 0.1 | 0.8 | 1.8 | 2.5 | 2.5 | 0.5 |
| 33.3 to 34.4 | 0.2 | 1.3 | 3.1 | 5.5 | 5.7 | 1.1 |
| 34.4 to 35.4 | 0.3 | 3.1 | 7.0 | 10.7 | 11.6 | 2.6 |
| 35.4 to 36.5 | 0.6 | 4.3 | 9.5 | 13.3 | 15.8 | 3.3 |
| 36.5 to 37.6 | 0.2 | 1.2 | 2.7 | 4.2 | 4.9 | 1.0 |
| 37.6 to 38.7 | 0.3 | 1.7 | 4.1 | 5.7 | 7.4 | 1.3 |
| 38.7 to 39.7 | 0.3 | 1.8 | 4.4 | 7.0 | 7.6 | 1.4 |
| 39.7 to 40.8 | 0.5 | 2.9 | 6.9 | 10.2 | 12.4 | 2.3 |
| 40.8 to 41.9 | 0.1 | 0.4 | 0.8 | 1.2 | 1.3 | 0.3 |

These are the peaks of the mean spectrum at 20 K. A peak is a bin, 0.54 meV wide, that stands over three combined standard errors above the dip between it and any higher one. The search starts after the first bin that lies wholly above 0.1 THz, and at most the ten highest are listed.

| Energy (meV) | THz | S (fm² per meV and atom) | Standard error of S over ten batches of directions |
| --- | --- | --- | --- |
| 3.0 | 0.71 | 0.6534 | ±0.0080 |
| 9.4 | 2.27 | 0.0602 | ±0.0013 |
| 11.5 | 2.79 | 0.0793 | ±0.0015 |
| 12.6 | 3.05 | 0.0415 | ±0.0005 |
| 15.3 | 3.70 | 0.0500 | ±0.0010 |
| 16.9 | 4.09 | 0.0520 | ±0.0009 |
| 19.1 | 4.61 | 0.0338 | ±0.0006 |
| 22.3 | 5.39 | 0.0345 | ±0.0002 |
| 24.4 | 5.91 | 0.0268 | ±0.0007 |
| 25.5 | 6.17 | 0.0396 | ±0.0009 |

### Limits

As a test, six supercells were drawn from the harmonic phonons' own distribution of displacements, with zero-point motion. This is the rms force that the harmonic constants miss in them, as a share of the whole, at the first of 100, 300 and 600 K where it passes 40%. A large share need not shift an element's mean frequency much.

| T (K) | All atoms of ordering F3-1 | Li | Ag | In | I | Au |
| --- | --- | --- | --- | --- | --- | --- |
| 300 | 40% | 41% | 68% | 28% | 34% | 45% |

| T (K) | All atoms of ordering F3-32 | Li | Ag | In | I | Au |
| --- | --- | --- | --- | --- | --- | --- |
| 100 | 25% | 27% | 45% | 17% | 22% | 29% |
| 300 | 48% | 43% | 81% | 29% | 35% | 63% |

The bars cover the sampling alone. Incoherent scattering, absorption, scattering by several phonons and the modes' widths are left out, as is which Q and E an instrument can reach. In ordering F3-1 40% of the rms force at 300 K isn't harmonic, so its values at that temperature and above are rough. In ordering F3-32 48% of the rms force at 300 K isn't harmonic, so its values at that temperature and above are rough. For Ag in ordering F3-32 45% of the rms force isn't harmonic at 100 K, so that element's motion is rough from there. No separate long-range electric term is added to the phonons, so the splitting of longitudinal from transverse optical modes is missing at Γ and rough near it. Neutrons are strongly absorbed by natural In, and that absorption is left out.

## Powder patterns and thermal motion of polymorph F3

DFT here is VASP in r²SCAN+rVV10.

The phonons here are calculated in the learned interatomic potential that was used for the structure search.

A powder pattern is how a laboratory would recognise the phase. The lines' places follow from the cell by Bragg's law, λ = 2d sin θ, and their strengths from the structure factor F = Σ f·exp(−2π² g·U·g)·exp(2πi g·r), summed over the atoms. Here g is the reciprocal vector of length 1/d, r an atom's place, U its tensor of mean square displacements, and f its scattering strength. For X-rays f starts at the atomic number and falls with sin θ/λ, and for neutrons it's a fixed length, which doesn't grow with the atomic number. Both come from standard tables for neutral, natural atoms. The wavelength is set to λ = 1.5406 Å (copper Kα₁) throughout.

Polymorph F3 is an ensemble of orderings. Patterns were simulated for ordering F3-1 (P1, 40 atoms) and ordering F3-32 (P1, 40 atoms), which stand for 73% and 25% of its weight at 300 K, each for itself and for any uncalculated orderings that are assigned to it. The drawn pattern is their sum with those weights. Each is a periodic ordering, so disorder within a crystal isn't included.

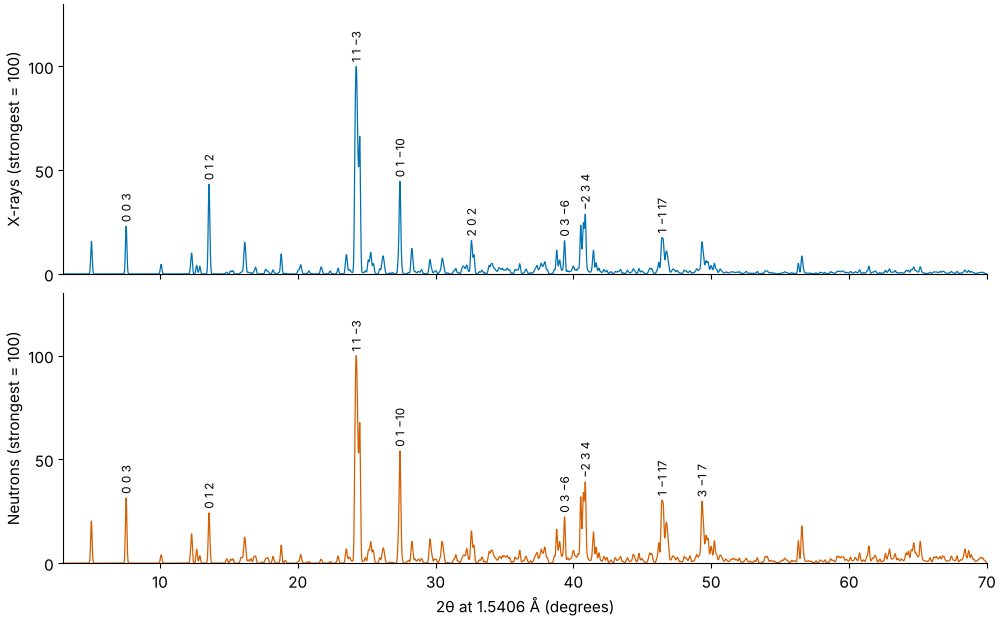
The calculated powder pattern of ordering F3-1 and ordering F3-32, added by their weights as separate crystallites, for X-rays (top) and neutrons (bottom). Lines are given a full width of 0.12°, and some strong peaks are labelled, in the conventional cell of ordering F3-1, by the reflection that adds the most at their top.

### Ordering F3-1

DFT's static cell, in P1, has a = 5.976, b = 7.704 and c = 34.886 Å, with α = 93.2°, β = 90.3° and γ = 112.0°. The thermal strain comes from the learned potential's phonons in twelve strained cells. To first order it is the elastic compliance times Σ E·γ/V, where E is a mode's energy with its zero-point part, γ its Grüneisen tensor and V the volume. At 300 K that gives 0.93%, 1.64% and 0.92% along a, b and c. The cell then has a = 6.031, b = 7.830 and c = 35.208 Å, with α = 93.7°, β = 90.1° and γ = 112.1°, which is 3.3% larger in volume. The fractional coordinates are left as DFT's.

#### Thermal motion

An atom of mass m has U = Σ E·e·e*/(m·ω²), averaged over the mesh's wave vectors and summed over the branches, where E is a mode's energy with its zero-point part and e the atom's part of its eigenvector. These come from the learned potential's harmonic phonons, on a mesh of 14×12×2. A finite mesh misses a little of the longest waves' motion. At 300 K the distinct sites have the following, in Å², with B = 8π²U for the mean.

| Element and Wyckoff letter | x | y | z | Least U | Middle | Greatest | Mean U | B |
| --- | --- | --- | --- | --- | --- | --- | --- | --- |
| Li a | 0.4726 | 0.8835 | 0.0419 | 0.0424 | 0.0450 | 0.0502 | 0.0459 | 3.62 |
| Li a | 0.1523 | 0.2242 | 0.3774 | 0.0414 | 0.0495 | 0.0595 | 0.0501 | 3.96 |
| Li a | 0.6922 | 0.4047 | 0.7917 | 0.0382 | 0.0484 | 0.0611 | 0.0493 | 3.89 |
| Li a | 0.6287 | 0.2224 | 0.8805 | 0.0393 | 0.0486 | 0.0609 | 0.0496 | 3.92 |
| Ag a | 0.3399 | 0.5379 | 0.2088 | 0.0421 | 0.0537 | 0.0609 | 0.0522 | 4.12 |
| Ag a | 0.1514 | 0.4075 | 0.2870 | 0.0342 | 0.0451 | 0.0543 | 0.0445 | 3.52 |
| Ag a | 0.0119 | 0.8766 | 0.5462 | 0.0382 | 0.0542 | 0.0609 | 0.0511 | 4.03 |
| Ag a | 0.8306 | 0.7602 | 0.6246 | 0.0388 | 0.0538 | 0.0610 | 0.0512 | 4.04 |
| In a | 0.5706 | 0.0569 | 0.4601 | 0.0295 | 0.0316 | 0.0332 | 0.0314 | 2.48 |
| In a | 0.8940 | 0.7167 | 0.1225 | 0.0294 | 0.0303 | 0.0315 | 0.0304 | 2.40 |
| In a | 0.0498 | 0.0491 | 0.9613 | 0.0300 | 0.0316 | 0.0326 | 0.0314 | 2.48 |
| In a | 0.2734 | 0.5813 | 0.7107 | 0.0296 | 0.0318 | 0.0346 | 0.0320 | 2.52 |
| I a | 0.3738 | 0.1888 | 0.0221 | 0.0303 | 0.0380 | 0.0522 | 0.0402 | 3.17 |
| I a | 0.2667 | 0.0810 | 0.3081 | 0.0317 | 0.0369 | 0.0453 | 0.0380 | 3.00 |
| I a | 0.8855 | 0.2278 | 0.2170 | 0.0299 | 0.0376 | 0.0410 | 0.0361 | 2.85 |
| I a | 0.4660 | 0.3586 | 0.4403 | 0.0291 | 0.0378 | 0.0522 | 0.0397 | 3.13 |
| I a | 0.1665 | 0.7544 | 0.4769 | 0.0308 | 0.0340 | 0.0480 | 0.0376 | 2.97 |
| I a | 0.1984 | 0.8477 | 0.1857 | 0.0288 | 0.0387 | 0.0529 | 0.0401 | 3.17 |
| I a | 0.6023 | 0.7381 | 0.2771 | 0.0341 | 0.0344 | 0.0423 | 0.0369 | 2.92 |
| I a | 0.0731 | 0.5801 | 0.0606 | 0.0290 | 0.0385 | 0.0498 | 0.0391 | 3.09 |
| I a | 0.7477 | 0.9243 | 0.3972 | 0.0304 | 0.0381 | 0.0535 | 0.0407 | 3.21 |
| I a | 0.7893 | 0.0204 | 0.1037 | 0.0283 | 0.0355 | 0.0547 | 0.0395 | 3.12 |
| I a | 0.0824 | 0.5530 | 0.3630 | 0.0297 | 0.0425 | 0.0442 | 0.0388 | 3.06 |
| I a | 0.4887 | 0.4143 | 0.1390 | 0.0300 | 0.0373 | 0.0440 | 0.0371 | 2.93 |
| I a | 0.8787 | 0.1885 | 0.5228 | 0.0301 | 0.0394 | 0.0532 | 0.0409 | 3.23 |
| I a | 0.7457 | 0.0780 | 0.8120 | 0.0366 | 0.0416 | 0.0448 | 0.0410 | 3.24 |
| I a | 0.3702 | 0.2752 | 0.7301 | 0.0296 | 0.0364 | 0.0552 | 0.0404 | 3.19 |
| I a | 0.9557 | 0.3560 | 0.9419 | 0.0297 | 0.0389 | 0.0514 | 0.0400 | 3.16 |
| I a | 0.6512 | 0.7478 | 0.9798 | 0.0293 | 0.0365 | 0.0519 | 0.0392 | 3.10 |
| I a | 0.6769 | 0.8835 | 0.6939 | 0.0301 | 0.0359 | 0.0475 | 0.0379 | 2.99 |
| I a | 0.0910 | 0.7118 | 0.7731 | 0.0316 | 0.0378 | 0.0539 | 0.0411 | 3.25 |
| I a | 0.5632 | 0.5624 | 0.5562 | 0.0332 | 0.0402 | 0.0418 | 0.0384 | 3.03 |
| I a | 0.2297 | 0.9153 | 0.8990 | 0.0310 | 0.0368 | 0.0537 | 0.0405 | 3.20 |
| I a | 0.2796 | 0.0748 | 0.6145 | 0.0329 | 0.0401 | 0.0415 | 0.0382 | 3.01 |
| I a | 0.5763 | 0.5496 | 0.8603 | 0.0365 | 0.0415 | 0.0454 | 0.0412 | 3.25 |
| I a | 0.9639 | 0.4487 | 0.6480 | 0.0306 | 0.0399 | 0.0543 | 0.0416 | 3.28 |
| Au a | 0.7422 | 0.4760 | 0.2504 | 0.0344 | 0.0372 | 0.0410 | 0.0376 | 2.97 |
| Au a | 0.6904 | 0.3218 | 0.3289 | 0.0339 | 0.0396 | 0.0430 | 0.0388 | 3.07 |
| Au a | 0.4205 | 0.8184 | 0.5851 | 0.0382 | 0.0432 | 0.0443 | 0.0419 | 3.31 |
| Au a | 0.1611 | 0.3139 | 0.8361 | 0.0401 | 0.0466 | 0.0490 | 0.0452 | 3.57 |

| T (K) | Mean U of Li | Mean U of Ag | Mean U of In | Mean U of I | Mean U of Au |
| --- | --- | --- | --- | --- | --- |
| 0 | 0.0106 | 0.0035 | 0.0023 | 0.0028 | 0.0024 |
| 100 | 0.0203 | 0.0169 | 0.0107 | 0.0134 | 0.0138 |
| 200 | 0.0340 | 0.0333 | 0.0210 | 0.0263 | 0.0273 |
| 300 | 0.0487 | 0.0498 | 0.0313 | 0.0393 | 0.0409 |
| 400 | 0.0639 | 0.0663 | 0.0417 | 0.0524 | 0.0545 |
| 600 | 0.0946 | 0.0994 | 0.0624 | 0.0785 | 0.0817 |
| 900 | 0.1411 | 0.1490 | 0.0936 | 0.1177 | 0.1225 |

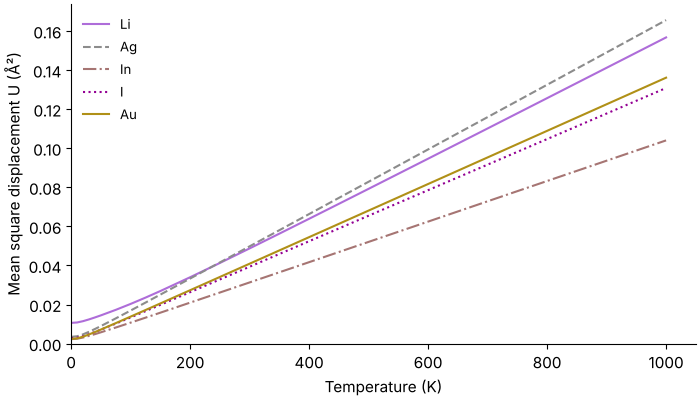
The harmonic mean square displacement along one direction in ordering F3-1, averaged over directions and over each element's atoms. What remains at 0 K is zero-point motion.

#### The strongest X-ray line, worked through

For 1 −2 3, d = 3.6299 Å, so 2θ = 24.50° and sin θ/λ = 0.1377 per Å. Each element's sum is over its atoms in the calculated cell of 40, and holds their phases and thermal factors.

| Element | f (electrons) | Sum, real part | Imaginary part |
| --- | --- | --- | --- |
| Li | 1.96 | 1.306 | −1.505 |
| Ag | 41.87 | 2.106 | 0.584 |
| In | 43.33 | 1.479 | −1.526 |
| I | 46.56 | 20.698 | 6.948 |
| Au | 72.37 | −0.007 | −0.035 |

Adding f times each sum gives |F| = 1151.6 electrons. The line's strength is |F|² times the number of equivalent reflections, 2, times the Lorentz and polarisation factor (1 + cos²2θ)/(sin²θ·cos θ) = 41.5. Neutrons have the same form without the factor 1 + cos²2θ.

#### Lines

From 2θ = 3.1° to 70°, 343 distinct reflections reach 1% of the strongest for X-rays or for neutrons. These are the 150 strongest. Reflections that overlap are listed apart.

| h k l | d (Å) | 2θ (°) | Equivalents | X-ray F (electrons) | X-ray strength (strongest = 100) | Neutron F (fm) | Neutron strength (strongest = 100) |
| --- | --- | --- | --- | --- | --- | --- | --- |
| 0 0 2 | 17.5597 | 5.03 | 2 | 108.3 | 22.1 | 15.2 | 31.1 |
| 0 0 3 | 11.7064 | 7.55 | 2 | 195.9 | 32.0 | 27.0 | 43.8 |
| 0 0 4 | 8.7798 | 10.07 | 2 | 99.8 | 4.6 | 9.8 | 3.3 |
| 0 1 0 | 7.2349 | 12.22 | 2 | 96.5 | 2.9 | 13.9 | 4.4 |
| 0 1 −1 | 7.1874 | 12.30 | 2 | 205.3 | 13.1 | 28.6 | 18.5 |
| 0 1 1 | 6.9889 | 12.66 | 2 | 134.1 | 5.3 | 19.1 | 7.8 |
| 0 1 −2 | 6.8628 | 12.89 | 2 | 110.0 | 3.4 | 11.5 | 2.7 |
| 0 1 2 | 6.5284 | 13.55 | 2 | 480.5 | 59.0 | 41.8 | 32.7 |
| 0 1 3 | 5.9682 | 14.83 | 2 | 75.7 | 1.2 | 13.3 | 2.8 |
| 0 0 6 | 5.8532 | 15.12 | 2 | 99.0 | 2.0 | 12.9 | 2.5 |
| 1 −1 1 | 5.5041 | 16.09 | 2 | 77.3 | 1.1 | 14.2 | 2.7 |
| 1 0 1 | 5.4917 | 16.13 | 2 | 273.1 | 13.4 | 28.0 | 10.4 |
| −1 1 1 | 5.4590 | 16.22 | 2 | 251.4 | 11.2 | 25.9 | 8.8 |
| 0 1 4 | 5.3989 | 16.41 | 2 | 87.8 | 1.3 | 13.9 | 2.5 |
| 1 −1 2 | 5.3325 | 16.61 | 2 | 76.8 | 1.0 | 16.0 | 3.2 |
| 0 1 −5 | 5.2281 | 16.95 | 2 | 161.1 | 4.2 | 18.3 | 4.1 |
| 0 0 7 | 5.0170 | 17.66 | 2 | 147.1 | 3.2 | 16.7 | 3.1 |
| −1 1 3 | 4.9636 | 17.86 | 2 | 105.1 | 1.6 | 16.5 | 3.0 |
| 0 1 5 | 4.8701 | 18.20 | 2 | 148.8 | 3.1 | 22.0 | 5.1 |
| 0 1 −6 | 4.7168 | 18.80 | 2 | 303.7 | 12.1 | 33.7 | 11.2 |
| 0 0 8 | 4.3899 | 20.21 | 2 | 234.7 | 6.2 | 26.2 | 5.9 |
| 1 0 −6 | 4.0980 | 21.67 | 2 | 174.0 | 3.0 | 15.0 | 1.7 |
| 0 1 −8 | 3.8769 | 22.92 | 2 | 197.0 | 3.4 | 25.1 | 4.2 |
| 1 0 −7 | 3.7850 | 23.49 | 2 | 281.4 | 6.5 | 25.6 | 4.2 |
| 1 −1 7 | 3.7720 | 23.57 | 2 | 269.5 | 5.9 | 22.1 | 3.1 |
| 1 1 1 | 3.7394 | 23.78 | 2 | 176.7 | 2.5 | 24.5 | 3.7 |
| 1 0 7 | 3.6815 | 24.15 | 2 | 931.3 | 67.4 | 104.5 | 66.0 |
| −1 1 7 | 3.6732 | 24.21 | 2 | 909.8 | 64.0 | 102.1 | 62.7 |
| 1 1 −3 | 3.6604 | 24.30 | 2 | 1065.6 | 87.2 | 120.7 | 87.0 |
| 1 −2 3 | 3.6299 | 24.50 | 2 | 1151.6 | 100.0 | 130.4 | 100.0 |
| 0 2 1 | 3.5727 | 24.90 | 2 | 176.2 | 2.3 | 26.7 | 4.0 |
| 1 1 −4 | 3.5473 | 25.08 | 2 | 185.7 | 2.5 | 16.5 | 1.5 |
| 1 1 3 | 3.5425 | 25.12 | 2 | 298.1 | 6.4 | 32.2 | 5.8 |
| −1 2 3 | 3.5162 | 25.31 | 2 | 379.8 | 10.2 | 42.1 | 9.8 |
| 1 0 −8 | 3.4990 | 25.44 | 2 | 229.6 | 3.7 | 31.8 | 5.5 |
| 1 −1 8 | 3.4885 | 25.51 | 2 | 232.0 | 3.7 | 27.5 | 4.1 |
| 0 2 −4 | 3.4314 | 25.95 | 2 | 210.2 | 3.0 | 24.9 | 3.3 |
| 1 1 −5 | 3.4115 | 26.10 | 2 | 299.2 | 5.9 | 27.8 | 4.0 |
| −1 1 8 | 3.3991 | 26.20 | 2 | 337.0 | 7.4 | 34.8 | 6.2 |
| 0 2 4 | 3.2642 | 27.30 | 2 | 356.8 | 7.6 | 50.5 | 12.2 |
| 1 1 −6 | 3.2616 | 27.32 | 2 | 231.8 | 3.2 | 31.6 | 4.8 |
| 1 1 5 | 3.2557 | 27.37 | 2 | 215.7 | 2.8 | 30.8 | 4.5 |
| 0 1 −10 | 3.2512 | 27.41 | 2 | 938.3 | 52.4 | 113.6 | 61.2 |
| 1 0 9 | 3.1576 | 28.24 | 2 | 401.0 | 9.0 | 38.4 | 6.6 |
| −1 1 9 | 3.1527 | 28.28 | 2 | 452.4 | 11.4 | 47.7 | 10.2 |
| 0 2 5 | 3.1271 | 28.52 | 2 | 188.0 | 1.9 | 26.9 | 3.2 |
| 2 −1 0 | 3.0156 | 29.60 | 2 | 414.1 | 8.7 | 58.9 | 14.2 |
| 0 2 6 | 2.9841 | 29.92 | 2 | 181.6 | 1.6 | 25.9 | 2.7 |
| −1 1 10 | 2.9325 | 30.46 | 2 | 382.0 | 6.9 | 51.3 | 10.2 |
| 0 0 12 | 2.9266 | 30.52 | 2 | 266.0 | 3.3 | 27.5 | 2.9 |
| 2 −1 3 | 2.9199 | 30.59 | 2 | 182.3 | 1.6 | 28.8 | 3.2 |
| 0 2 7 | 2.8403 | 31.47 | 2 | 308.6 | 4.2 | 41.6 | 6.3 |
| 2 −2 1 | 2.7719 | 32.27 | 2 | 272.4 | 3.1 | 39.8 | 5.5 |
| 2 0 2 | 2.7459 | 32.58 | 2 | 685.2 | 19.3 | 73.4 | 18.5 |
| −2 2 2 | 2.7295 | 32.78 | 2 | 572.2 | 13.3 | 59.6 | 12.0 |
| 1 1 9 | 2.6434 | 33.88 | 2 | 375.5 | 5.3 | 45.6 | 6.6 |
| −1 2 9 | 2.6330 | 34.02 | 2 | 389.3 | 5.7 | 46.9 | 6.9 |
| 1 2 −1 | 2.6236 | 34.15 | 2 | 288.3 | 3.1 | 33.5 | 3.5 |
| 1 2 −3 | 2.5909 | 34.59 | 2 | 322.2 | 3.7 | 33.0 | 3.3 |
| 1 −3 3 | 2.5730 | 34.84 | 2 | 264.0 | 2.5 | 24.6 | 1.8 |
| 2 0 5 | 2.5703 | 34.88 | 2 | 232.3 | 1.9 | 35.5 | 3.8 |
| −1 1 12 | 2.5607 | 35.01 | 2 | 212.9 | 1.6 | 30.0 | 2.7 |
| 2 0 −6 | 2.5480 | 35.19 | 2 | 249.6 | 2.2 | 29.8 | 2.6 |
| 1 −3 4 | 2.5373 | 35.35 | 2 | 236.5 | 1.9 | 28.3 | 2.4 |
| 2 −2 6 | 2.5335 | 35.40 | 2 | 223.1 | 1.7 | 29.3 | 2.5 |
| 2 −1 8 | 2.4850 | 36.12 | 2 | 353.8 | 4.1 | 45.7 | 5.9 |
| 0 3 −2 | 2.4123 | 37.24 | 2 | 274.6 | 2.3 | 35.0 | 3.3 |
| −1 1 13 | 2.4039 | 37.38 | 2 | 290.7 | 2.6 | 33.9 | 3.1 |
| −1 3 5 | 2.3896 | 37.61 | 2 | 273.2 | 2.2 | 32.8 | 2.8 |
| 2 0 −8 | 2.3864 | 37.66 | 2 | 220.8 | 1.5 | 30.4 | 2.4 |
| 1 1 −12 | 2.3802 | 37.77 | 2 | 274.6 | 2.2 | 36.4 | 3.5 |
| 1 1 11 | 2.3754 | 37.84 | 2 | 290.0 | 2.5 | 28.5 | 2.1 |
| 1 −2 12 | 2.3711 | 37.92 | 2 | 326.1 | 3.1 | 45.6 | 5.4 |
| −1 2 11 | 2.3680 | 37.97 | 2 | 319.9 | 3.0 | 35.3 | 3.2 |
| 0 3 3 | 2.3296 | 38.62 | 2 | 296.3 | 2.5 | 43.6 | 4.8 |
| 0 1 14 | 2.3198 | 38.79 | 2 | 771.2 | 16.7 | 94.9 | 22.4 |
| 1 0 −14 | 2.3125 | 38.91 | 2 | 242.2 | 1.6 | 31.9 | 2.5 |
| 1 −1 14 | 2.3091 | 38.97 | 2 | 346.7 | 3.3 | 48.3 | 5.8 |
| −2 3 1 | 2.2946 | 39.23 | 2 | 267.4 | 2.0 | 40.4 | 4.0 |
| 0 3 −6 | 2.2876 | 39.36 | 2 | 827.9 | 18.6 | 102.1 | 25.2 |
| 2 1 −4 | 2.2750 | 39.58 | 2 | 251.9 | 1.7 | 31.2 | 2.3 |
| 2 −3 4 | 2.2555 | 39.94 | 2 | 252.8 | 1.7 | 34.1 | 2.7 |
| −1 2 12 | 2.2484 | 40.07 | 2 | 222.9 | 1.3 | 34.4 | 2.8 |
| −2 3 3 | 2.2438 | 40.16 | 2 | 250.3 | 1.6 | 33.9 | 2.7 |
| 0 3 5 | 2.2328 | 40.36 | 2 | 228.6 | 1.3 | 32.8 | 2.5 |
| 2 1 4 | 2.2237 | 40.53 | 2 | 1197.2 | 36.5 | 145.5 | 48.7 |
| 2 0 −10 | 2.2160 | 40.68 | 2 | 799.5 | 16.1 | 99.9 | 22.8 |
| −2 3 4 | 2.2064 | 40.87 | 2 | 1105.6 | 30.5 | 133.6 | 40.4 |
| 2 −2 10 | 2.2060 | 40.88 | 2 | 737.0 | 13.6 | 90.7 | 18.6 |
| 0 2 12 | 2.2003 | 40.99 | 2 | 330.1 | 2.7 | 41.2 | 3.8 |
| 0 3 −8 | 2.1799 | 41.39 | 2 | 248.5 | 1.5 | 33.1 | 2.4 |
| 0 3 6 | 2.1761 | 41.46 | 2 | 804.3 | 15.6 | 95.9 | 20.3 |
| 1 2 −10 | 2.1670 | 41.64 | 2 | 311.5 | 2.3 | 42.7 | 4.0 |
| 2 0 10 | 2.1566 | 41.85 | 2 | 295.5 | 2.1 | 39.5 | 3.4 |
| 1 −3 10 | 2.1561 | 41.86 | 2 | 313.4 | 2.3 | 45.3 | 4.4 |
| 2 −1 12 | 2.0996 | 43.05 | 2 | 225.6 | 1.1 | 33.9 | 2.4 |
| 1 −3 11 | 2.0818 | 43.43 | 2 | 368.4 | 3.0 | 44.8 | 4.1 |
| 2 −2 12 | 2.0409 | 44.35 | 2 | 370.3 | 2.9 | 49.3 | 4.8 |
| −1 1 16 | 2.0227 | 44.77 | 2 | 389.1 | 3.1 | 52.3 | 5.3 |
| 3 −1 1 | 1.9893 | 45.56 | 2 | 318.2 | 2.0 | 41.8 | 3.3 |
| −3 2 1 | 1.9847 | 45.68 | 2 | 380.0 | 2.8 | 50.4 | 4.7 |
| 1 2 11 | 1.9635 | 46.20 | 2 | 614.6 | 7.2 | 83.1 | 12.6 |
| −1 3 11 | 1.9563 | 46.38 | 2 | 684.8 | 8.8 | 92.3 | 15.5 |
| 1 0 −17 | 1.9553 | 46.40 | 2 | 677.6 | 8.6 | 92.1 | 15.4 |
| 1 −1 17 | 1.9531 | 46.46 | 2 | 774.4 | 11.2 | 104.8 | 19.9 |
| 1 3 1 | 1.9505 | 46.52 | 2 | 671.2 | 8.4 | 90.0 | 14.6 |
| 1 2 −13 | 1.9437 | 46.70 | 2 | 762.2 | 10.8 | 102.7 | 18.9 |
| −1 4 1 | 1.9400 | 46.79 | 2 | 506.6 | 4.7 | 68.3 | 8.3 |
| 1 −3 13 | 1.9357 | 46.90 | 2 | 590.2 | 6.4 | 80.2 | 11.5 |
| −3 1 7 | 1.8594 | 48.95 | 2 | 335.7 | 1.9 | 42.1 | 2.9 |
| 3 0 −3 | 1.8465 | 49.31 | 2 | 531.9 | 4.6 | 72.2 | 8.5 |
| 3 −1 7 | 1.8462 | 49.32 | 2 | 765.4 | 9.6 | 105.8 | 18.3 |
| −3 2 7 | 1.8431 | 49.41 | 2 | 753.0 | 9.2 | 104.0 | 17.6 |
| 2 0 14 | 1.8408 | 49.48 | 2 | 600.9 | 5.9 | 86.9 | 12.3 |
| −2 2 14 | 1.8366 | 49.60 | 2 | 561.2 | 5.1 | 80.9 | 10.6 |
| 3 −3 3 | 1.8347 | 49.65 | 2 | 463.3 | 3.5 | 64.1 | 6.6 |
| 2 2 −6 | 1.8302 | 49.78 | 2 | 627.7 | 6.3 | 90.1 | 13.1 |
| 1 −4 8 | 1.8280 | 49.85 | 2 | 263.9 | 1.1 | 40.6 | 2.7 |
| 0 2 16 | 1.8202 | 50.07 | 2 | 288.9 | 1.3 | 42.8 | 2.9 |
| 2 −4 6 | 1.8150 | 50.23 | 2 | 677.9 | 7.2 | 98.7 | 15.4 |
| 3 −3 5 | 1.8007 | 50.65 | 2 | 359.8 | 2.0 | 42.1 | 2.8 |
| 0 4 −4 | 1.7969 | 50.77 | 2 | 257.6 | 1.0 | 39.1 | 2.4 |
| 1 2 14 | 1.7558 | 52.04 | 2 | 315.5 | 1.4 | 46.8 | 3.3 |
| 3 1 −1 | 1.6594 | 55.32 | 2 | 296.4 | 1.1 | 42.5 | 2.5 |
| 0 4 8 | 1.6321 | 56.32 | 2 | 800.9 | 7.8 | 108.5 | 15.5 |
| 0 2 −20 | 1.6256 | 56.57 | 2 | 933.7 | 10.4 | 127.9 | 21.4 |
| 1 3 13 | 1.5384 | 60.10 | 2 | 338.1 | 1.2 | 49.3 | 2.9 |
| −1 5 3 | 1.5232 | 60.76 | 2 | 379.1 | 1.5 | 56.0 | 3.7 |
| 4 −2 0 | 1.5078 | 61.44 | 2 | 712.6 | 5.0 | 97.8 | 11.0 |
| 1 1 21 | 1.4989 | 61.85 | 2 | 368.4 | 1.3 | 54.8 | 3.4 |
| −1 2 21 | 1.4972 | 61.93 | 2 | 362.1 | 1.3 | 54.0 | 3.3 |
| 1 4 −9 | 1.4816 | 62.65 | 2 | 462.3 | 2.0 | 70.4 | 5.6 |
| 1 −5 9 | 1.4755 | 62.94 | 2 | 612.8 | 3.5 | 92.3 | 9.5 |
| 0 3 18 | 1.4669 | 63.35 | 2 | 336.1 | 1.0 | 52.9 | 3.1 |
| 0 5 −2 | 1.4505 | 64.15 | 2 | 436.0 | 1.7 | 69.2 | 5.2 |
| 3 1 11 | 1.4473 | 64.31 | 2 | 329.9 | 1.0 | 49.5 | 2.6 |
| 3 2 1 | 1.4435 | 64.50 | 2 | 512.4 | 2.3 | 79.0 | 6.7 |
| −3 1 17 | 1.4420 | 64.58 | 2 | 359.2 | 1.2 | 53.9 | 3.1 |
| 3 1 −13 | 1.4397 | 64.69 | 2 | 544.3 | 2.6 | 84.7 | 7.7 |
| 3 −2 17 | 1.4394 | 64.71 | 2 | 342.7 | 1.0 | 52.4 | 2.9 |
| −3 5 1 | 1.4308 | 65.15 | 2 | 514.0 | 2.3 | 78.4 | 6.5 |
| 3 −4 13 | 1.4300 | 65.18 | 2 | 593.1 | 3.1 | 90.1 | 8.6 |
| 1 2 20 | 1.4168 | 65.87 | 2 | 313.4 | 0.8 | 50.5 | 2.7 |
| 2 0 −22 | 1.4028 | 66.61 | 2 | 405.1 | 1.4 | 56.7 | 3.3 |
| 2 −2 22 | 1.3999 | 66.77 | 2 | 416.5 | 1.4 | 56.6 | 3.3 |
| −3 4 13 | 1.3804 | 67.84 | 2 | 402.0 | 1.3 | 60.6 | 3.7 |
| 3 −4 15 | 1.3715 | 68.34 | 2 | 280.7 | 0.6 | 48.4 | 2.3 |
| −4 1 10 | 1.3702 | 68.41 | 2 | 441.3 | 1.5 | 72.3 | 5.2 |
| 4 −3 10 | 1.3655 | 68.68 | 2 | 492.6 | 1.9 | 81.5 | 6.5 |
| −3 5 7 | 1.3621 | 68.88 | 2 | 310.5 | 0.7 | 48.8 | 2.3 |

### Ordering F3-32

DFT's static cell, in P1, has a = 5.947, b = 7.741 and c = 34.881 Å, with α = 86.6°, β = 89.9° and γ = 67.4°. The thermal strain comes from the learned potential's phonons in twelve strained cells. To first order it is the elastic compliance times Σ E·γ/V, where E is a mode's energy with its zero-point part, γ its Grüneisen tensor and V the volume. At 300 K that gives 1.63%, 1.37% and 0.55% along a, b and c. The cell then has a = 6.044, b = 7.846 and c = 35.072 Å, with α = 85.9°, β = 89.9° and γ = 67.3°, which is 3.4% larger in volume. The fractional coordinates are left as DFT's.

#### Thermal motion

An atom of mass m has U = Σ E·e·e*/(m·ω²), averaged over the mesh's wave vectors and summed over the branches, where E is a mode's energy with its zero-point part and e the atom's part of its eigenvector. These come from the learned potential's harmonic phonons, on a mesh of 14×12×2. A finite mesh misses a little of the longest waves' motion. At 300 K the distinct sites have the following, in Å², with B = 8π²U for the mean.

| Element and Wyckoff letter | x | y | z | Least U | Middle | Greatest | Mean U | B |
| --- | --- | --- | --- | --- | --- | --- | --- | --- |
| Li a | 0.4234 | 0.0846 | 0.0417 | 0.0426 | 0.0451 | 0.0498 | 0.0458 | 3.62 |
| Li a | 0.0681 | 0.7974 | 0.3783 | 0.0391 | 0.0487 | 0.0618 | 0.0498 | 3.94 |
| Ag a | 0.7471 | 0.6198 | 0.7970 | 0.0391 | 0.0541 | 0.0654 | 0.0529 | 4.18 |
| Ag a | 0.5666 | 0.7361 | 0.8754 | 0.0407 | 0.0537 | 0.0653 | 0.0533 | 4.21 |
| Li a | 0.2531 | 0.4232 | 0.2031 | 0.0402 | 0.0481 | 0.0620 | 0.0501 | 3.96 |
| Li a | 0.1866 | 0.6075 | 0.2909 | 0.0378 | 0.0456 | 0.0813 | 0.0549 | 4.33 |
| Ag a | 0.8622 | 0.1446 | 0.5460 | 0.0393 | 0.0542 | 0.0675 | 0.0537 | 4.24 |
| Ag a | 0.9271 | 0.2630 | 0.6242 | 0.0389 | 0.0547 | 0.0636 | 0.0524 | 4.14 |
| In a | 0.4808 | 0.9681 | 0.4598 | 0.0301 | 0.0317 | 0.0341 | 0.0320 | 2.52 |
| In a | 0.8387 | 0.2529 | 0.1222 | 0.0298 | 0.0300 | 0.0333 | 0.0310 | 2.45 |
| In a | 0.0061 | 0.9159 | 0.9613 | 0.0299 | 0.0305 | 0.0316 | 0.0307 | 2.42 |
| In a | 0.3078 | 0.4415 | 0.7105 | 0.0300 | 0.0309 | 0.0328 | 0.0313 | 2.47 |
| I a | 0.8240 | 0.7795 | 0.0230 | 0.0301 | 0.0378 | 0.0510 | 0.0396 | 3.13 |
| I a | 0.8132 | 0.9429 | 0.3092 | 0.0386 | 0.0390 | 0.0483 | 0.0419 | 3.31 |
| I a | 0.3137 | 0.7464 | 0.2220 | 0.0359 | 0.0431 | 0.0443 | 0.0411 | 3.24 |
| I a | 0.8806 | 0.6648 | 0.4402 | 0.0300 | 0.0365 | 0.0557 | 0.0407 | 3.22 |
| I a | 0.5858 | 0.2712 | 0.4767 | 0.0301 | 0.0365 | 0.0496 | 0.0387 | 3.06 |
| I a | 0.6597 | 0.1191 | 0.1848 | 0.0311 | 0.0361 | 0.0574 | 0.0415 | 3.28 |
| I a | 0.1465 | 0.2746 | 0.2724 | 0.0376 | 0.0395 | 0.0491 | 0.0421 | 3.32 |
| I a | 0.5161 | 0.3910 | 0.0611 | 0.0283 | 0.0382 | 0.0525 | 0.0396 | 3.13 |
| I a | 0.1689 | 0.1006 | 0.3973 | 0.0324 | 0.0375 | 0.0577 | 0.0425 | 3.36 |
| I a | 0.2417 | 0.9502 | 0.1038 | 0.0286 | 0.0370 | 0.0534 | 0.0397 | 3.13 |
| I a | 0.4509 | 0.4718 | 0.3599 | 0.0359 | 0.0431 | 0.0445 | 0.0412 | 3.25 |
| I a | 0.9312 | 0.5582 | 0.1414 | 0.0302 | 0.0381 | 0.0524 | 0.0402 | 3.17 |
| I a | 0.3045 | 0.8351 | 0.5226 | 0.0298 | 0.0415 | 0.0540 | 0.0418 | 3.30 |
| I a | 0.2944 | 0.9366 | 0.8075 | 0.0325 | 0.0406 | 0.0437 | 0.0390 | 3.08 |
| I a | 0.8983 | 0.7447 | 0.7275 | 0.0292 | 0.0350 | 0.0505 | 0.0382 | 3.02 |
| I a | 0.4132 | 0.6108 | 0.9447 | 0.0289 | 0.0374 | 0.0464 | 0.0376 | 2.97 |
| I a | 0.1073 | 0.2190 | 0.9797 | 0.0288 | 0.0352 | 0.0536 | 0.0392 | 3.10 |
| I a | 0.2009 | 0.1383 | 0.6938 | 0.0299 | 0.0346 | 0.0498 | 0.0381 | 3.01 |
| I a | 0.6132 | 0.3109 | 0.7738 | 0.0298 | 0.0414 | 0.0529 | 0.0414 | 3.27 |
| I a | 0.9985 | 0.4618 | 0.5559 | 0.0329 | 0.0414 | 0.0435 | 0.0392 | 3.10 |
| I a | 0.6989 | 0.0473 | 0.8983 | 0.0287 | 0.0409 | 0.0519 | 0.0405 | 3.20 |
| I a | 0.7882 | 0.9469 | 0.6141 | 0.0326 | 0.0410 | 0.0435 | 0.0390 | 3.08 |
| I a | 0.0188 | 0.4203 | 0.8649 | 0.0320 | 0.0414 | 0.0433 | 0.0389 | 3.07 |
| I a | 0.4828 | 0.5718 | 0.6472 | 0.0302 | 0.0407 | 0.0530 | 0.0413 | 3.26 |
| Au a | 0.7228 | 0.5214 | 0.2526 | 0.0374 | 0.0437 | 0.0452 | 0.0421 | 3.33 |
| Au a | 0.6359 | 0.6964 | 0.3291 | 0.0383 | 0.0430 | 0.0455 | 0.0423 | 3.34 |
| Au a | 0.3931 | 0.2041 | 0.5850 | 0.0384 | 0.0441 | 0.0476 | 0.0434 | 3.43 |
| Au a | 0.1564 | 0.6785 | 0.8362 | 0.0384 | 0.0434 | 0.0476 | 0.0431 | 3.40 |

| T (K) | Mean U of Li | Mean U of Ag | Mean U of In | Mean U of I | Mean U of Au |
| --- | --- | --- | --- | --- | --- |
| 0 | 0.0107 | 0.0036 | 0.0023 | 0.0028 | 0.0025 |
| 100 | 0.0208 | 0.0180 | 0.0107 | 0.0137 | 0.0144 |
| 200 | 0.0349 | 0.0355 | 0.0209 | 0.0268 | 0.0285 |
| 300 | 0.0502 | 0.0530 | 0.0312 | 0.0401 | 0.0427 |
| 400 | 0.0658 | 0.0707 | 0.0416 | 0.0534 | 0.0569 |
| 600 | 0.0975 | 0.1059 | 0.0623 | 0.0801 | 0.0854 |
| 900 | 0.1455 | 0.1588 | 0.0934 | 0.1201 | 0.1280 |

#### The strongest X-ray line, worked through

For 1 2 3, d = 3.6479 Å, so 2θ = 24.38° and sin θ/λ = 0.1371 per Å. Each element's sum is over its atoms in the calculated cell of 40, and holds their phases and thermal factors.

| Element | f (electrons) | Sum, real part | Imaginary part |
| --- | --- | --- | --- |
| Li | 1.97 | −0.288 | −1.789 |
| Ag | 41.91 | −1.314 | −0.225 |
| In | 43.37 | −0.544 | −1.923 |
| I | 46.60 | −21.274 | −2.464 |
| Au | 72.43 | 0.053 | −0.240 |

Adding f times each sum gives |F| = 1091.1 electrons. The line's strength is |F|² times the number of equivalent reflections, 2, times the Lorentz and polarisation factor (1 + cos²2θ)/(sin²θ·cos θ) = 42.0. Neutrons have the same form without the factor 1 + cos²2θ.

#### Lines

From 2θ = 3.1° to 70°, 369 distinct reflections reach 1% of the strongest for X-rays or for neutrons. These are the 150 strongest. Reflections that overlap are listed apart.

| h k l | d (Å) | 2θ (°) | Equivalents | X-ray F (electrons) | X-ray strength (strongest = 100) | Neutron F (fm) | Neutron strength (strongest = 100) |
| --- | --- | --- | --- | --- | --- | --- | --- |
| 0 0 2 | 17.4853 | 5.05 | 2 | 74.2 | 11.3 | 5.9 | 5.0 |
| 0 0 3 | 11.6569 | 7.58 | 2 | 149.2 | 20.3 | 19.5 | 24.9 |
| 0 0 4 | 8.7426 | 10.11 | 2 | 149.7 | 11.4 | 18.1 | 12.0 |
| 0 1 1 | 7.1785 | 12.32 | 2 | 140.3 | 6.7 | 18.8 | 8.8 |
| 0 1 −1 | 6.9652 | 12.70 | 2 | 133.9 | 5.8 | 22.3 | 11.7 |
| 0 1 2 | 6.8591 | 12.90 | 2 | 163.8 | 8.4 | 20.5 | 9.6 |
| 0 1 −2 | 6.5000 | 13.61 | 2 | 476.7 | 63.4 | 41.4 | 35.0 |
| 0 1 −3 | 5.9380 | 14.91 | 2 | 62.2 | 0.9 | 15.4 | 4.0 |
| 0 0 6 | 5.8284 | 15.19 | 2 | 103.5 | 2.4 | 13.4 | 2.9 |
| 0 1 4 | 5.7869 | 15.30 | 2 | 101.5 | 2.3 | 13.2 | 2.8 |
| 1 1 0 | 5.5759 | 15.88 | 2 | 90.5 | 1.7 | 18.5 | 5.1 |
| 1 0 0 | 5.5745 | 15.89 | 2 | 91.0 | 1.7 | 18.4 | 5.1 |
| 1 0 1 | 5.4808 | 16.16 | 2 | 259.5 | 13.2 | 26.8 | 10.4 |
| 1 1 −1 | 5.4805 | 16.16 | 2 | 258.7 | 13.2 | 26.7 | 10.4 |
| 1 0 2 | 5.2679 | 16.82 | 2 | 106.4 | 2.1 | 20.0 | 5.4 |
| 1 1 −2 | 5.2663 | 16.82 | 2 | 121.0 | 2.7 | 21.1 | 6.0 |
| 0 1 5 | 5.2259 | 16.95 | 2 | 125.8 | 2.8 | 13.6 | 2.4 |
| 0 0 7 | 4.9958 | 17.74 | 2 | 140.2 | 3.2 | 14.7 | 2.6 |
| 0 1 −5 | 4.8421 | 18.31 | 2 | 120.3 | 2.2 | 16.8 | 3.2 |
| 0 1 6 | 4.7136 | 18.81 | 2 | 284.4 | 11.6 | 29.0 | 9.1 |
| 0 0 8 | 4.3713 | 20.30 | 2 | 191.4 | 4.5 | 18.4 | 3.1 |
| 0 1 7 | 4.2627 | 20.82 | 2 | 175.0 | 3.6 | 18.8 | 3.1 |
| 1 1 6 | 4.0915 | 21.70 | 2 | 164.9 | 2.9 | 15.6 | 2.0 |
| 1 0 −6 | 4.0871 | 21.73 | 2 | 181.7 | 3.5 | 16.8 | 2.3 |
| 0 1 8 | 3.8721 | 22.95 | 2 | 192.6 | 3.5 | 23.4 | 4.0 |
| 1 1 7 | 3.7782 | 23.53 | 2 | 320.2 | 9.3 | 31.4 | 6.9 |
| 1 0 −7 | 3.7742 | 23.55 | 2 | 304.4 | 8.4 | 30.1 | 6.3 |
| 1 2 −1 | 3.7200 | 23.90 | 2 | 173.2 | 2.6 | 20.1 | 2.7 |
| 1 0 7 | 3.6688 | 24.24 | 2 | 913.1 | 70.9 | 102.7 | 69.7 |
| 1 1 −7 | 3.6659 | 24.26 | 2 | 924.3 | 72.5 | 103.5 | 70.7 |
| 1 2 3 | 3.6479 | 24.38 | 2 | 1091.1 | 100.0 | 123.1 | 99.0 |
| −1 1 3 | 3.6454 | 24.40 | 2 | 1089.0 | 99.5 | 123.8 | 100.0 |
| 1 2 −2 | 3.6362 | 24.46 | 2 | 104.4 | 0.9 | 20.4 | 2.7 |
| 1 −1 2 | 3.6360 | 24.46 | 2 | 163.6 | 2.2 | 25.6 | 4.3 |
| 0 2 0 | 3.6092 | 24.65 | 2 | 156.3 | 2.0 | 21.1 | 2.8 |
| 1 2 4 | 3.5365 | 25.16 | 2 | 157.3 | 1.9 | 21.9 | 3.0 |
| 0 1 9 | 3.5356 | 25.17 | 2 | 207.1 | 3.4 | 30.6 | 5.8 |
| −1 1 4 | 3.5338 | 25.18 | 2 | 239.9 | 4.5 | 25.3 | 3.9 |
| 1 −1 3 | 3.5218 | 25.27 | 2 | 338.8 | 8.9 | 37.2 | 8.5 |
| 1 2 −3 | 3.5216 | 25.27 | 2 | 338.8 | 8.9 | 37.2 | 8.4 |
| 1 1 8 | 3.4920 | 25.49 | 2 | 182.1 | 2.5 | 22.5 | 3.0 |
| 1 0 −8 | 3.4884 | 25.51 | 2 | 205.2 | 3.2 | 24.2 | 3.5 |
| 0 2 4 | 3.4295 | 25.96 | 2 | 210.1 | 3.3 | 22.7 | 3.0 |
| 1 2 5 | 3.4020 | 26.17 | 2 | 296.8 | 6.4 | 28.6 | 4.7 |
| −1 1 5 | 3.3993 | 26.19 | 2 | 208.3 | 3.1 | 18.2 | 1.9 |
| 1 0 8 | 3.3932 | 26.24 | 2 | 316.0 | 7.2 | 33.7 | 6.4 |
| 1 1 −8 | 3.3906 | 26.26 | 2 | 259.8 | 4.8 | 26.6 | 4.0 |
| 1 −1 4 | 3.3856 | 26.30 | 2 | 190.1 | 2.6 | 29.1 | 4.8 |
| 1 2 −4 | 3.3850 | 26.31 | 2 | 155.2 | 1.7 | 25.4 | 3.6 |
| −1 1 6 | 3.2506 | 27.42 | 2 | 212.5 | 3.0 | 25.1 | 3.3 |
| 0 2 −4 | 3.2500 | 27.42 | 2 | 349.0 | 8.0 | 49.5 | 12.8 |
| 0 1 10 | 3.2457 | 27.46 | 2 | 935.2 | 57.2 | 113.1 | 66.6 |
| 1 2 −5 | 3.2351 | 27.55 | 2 | 218.0 | 3.1 | 28.5 | 4.2 |
| 0 0 11 | 3.1791 | 28.04 | 2 | 153.5 | 1.5 | 26.3 | 3.5 |
| 1 0 9 | 3.1459 | 28.35 | 2 | 389.9 | 9.3 | 41.4 | 8.4 |
| 1 1 −9 | 3.1435 | 28.37 | 2 | 444.8 | 12.1 | 48.7 | 11.6 |
| 0 2 −5 | 3.1122 | 28.66 | 2 | 180.4 | 1.9 | 30.1 | 4.4 |
| 2 1 0 | 3.0220 | 29.53 | 2 | 408.6 | 9.3 | 58.3 | 15.4 |
| 1 0 10 | 2.9251 | 30.54 | 2 | 304.7 | 4.8 | 36.4 | 5.6 |
| 0 0 12 | 2.9142 | 30.65 | 2 | 269.6 | 3.8 | 28.3 | 3.4 |
| 2 1 −4 | 2.8553 | 31.30 | 2 | 206.8 | 2.1 | 26.0 | 2.7 |
| 0 2 −7 | 2.8253 | 31.64 | 2 | 277.0 | 3.7 | 36.1 | 5.2 |
| 2 0 −1 | 2.7847 | 32.12 | 2 | 229.0 | 2.5 | 29.9 | 3.5 |
| 2 2 2 | 2.7662 | 32.34 | 2 | 224.2 | 2.3 | 28.5 | 3.1 |
| 2 0 2 | 2.7404 | 32.65 | 2 | 623.6 | 17.5 | 66.0 | 16.4 |
| 2 2 −2 | 2.7403 | 32.65 | 2 | 620.9 | 17.4 | 65.7 | 16.2 |
| 1 1 −11 | 2.7264 | 32.82 | 2 | 266.9 | 3.2 | 29.6 | 3.3 |
| 0 0 13 | 2.6900 | 33.28 | 2 | 186.2 | 1.5 | 29.0 | 3.0 |
| 0 2 −8 | 2.6846 | 33.35 | 2 | 259.5 | 2.9 | 31.6 | 3.6 |
| 1 −1 9 | 2.6273 | 34.10 | 2 | 390.7 | 6.3 | 47.1 | 7.7 |
| 1 2 −9 | 2.6262 | 34.11 | 2 | 383.0 | 6.0 | 46.5 | 7.5 |
| 1 3 3 | 2.5812 | 34.73 | 2 | 339.8 | 4.6 | 35.3 | 4.2 |
| −1 2 3 | 2.5801 | 34.74 | 2 | 294.3 | 3.4 | 29.7 | 3.0 |
| 2 2 6 | 2.5452 | 35.23 | 2 | 261.8 | 2.6 | 29.8 | 2.9 |
| −1 2 4 | 2.5445 | 35.24 | 2 | 262.4 | 2.6 | 29.9 | 2.9 |
| 2 1 −8 | 2.4847 | 36.12 | 2 | 267.3 | 2.6 | 30.4 | 2.9 |
| 0 3 2 | 2.4086 | 37.30 | 2 | 347.9 | 4.1 | 42.6 | 5.3 |
| 1 −2 5 | 2.3884 | 37.63 | 2 | 256.1 | 2.2 | 30.4 | 2.7 |
| 1 3 −5 | 2.3883 | 37.63 | 2 | 254.8 | 2.1 | 30.2 | 2.6 |
| 2 2 8 | 2.3836 | 37.71 | 2 | 246.4 | 2.0 | 33.5 | 3.2 |
| 1 −1 11 | 2.3611 | 38.08 | 2 | 283.7 | 2.6 | 32.7 | 3.0 |
| 1 2 −11 | 2.3601 | 38.10 | 2 | 294.9 | 2.8 | 34.7 | 3.4 |
| 0 3 −2 | 2.3596 | 38.11 | 2 | 274.0 | 2.4 | 38.0 | 4.1 |
| 0 1 −14 | 2.3069 | 39.01 | 2 | 785.1 | 18.8 | 97.0 | 25.5 |
| 1 0 −14 | 2.3041 | 39.06 | 2 | 281.5 | 2.4 | 36.6 | 3.6 |
| 0 3 6 | 2.2864 | 39.38 | 2 | 761.5 | 17.3 | 94.1 | 23.6 |
| 2 3 4 | 2.2682 | 39.71 | 2 | 294.3 | 2.5 | 35.7 | 3.3 |
| 1 2 13 | 2.2540 | 39.97 | 2 | 284.4 | 2.3 | 36.1 | 3.4 |
| −1 1 13 | 2.2523 | 40.00 | 2 | 302.9 | 2.7 | 38.6 | 3.9 |
| 2 3 −3 | 2.2517 | 40.01 | 2 | 259.4 | 1.9 | 38.3 | 3.8 |
| 2 −1 3 | 2.2516 | 40.01 | 2 | 226.8 | 1.5 | 33.5 | 2.9 |
| 0 3 7 | 2.2354 | 40.31 | 2 | 378.5 | 4.1 | 52.8 | 7.1 |
| 0 3 −5 | 2.2238 | 40.53 | 2 | 241.4 | 1.6 | 36.6 | 3.4 |
| 2 −1 4 | 2.2132 | 40.74 | 2 | 1126.1 | 35.2 | 136.4 | 46.7 |
| 2 3 −4 | 2.2130 | 40.74 | 2 | 1108.7 | 34.1 | 134.3 | 45.2 |
| 2 2 10 | 2.2129 | 40.74 | 2 | 729.0 | 14.7 | 90.6 | 20.6 |
| 2 0 −10 | 2.2105 | 40.79 | 2 | 759.8 | 16.0 | 94.3 | 22.3 |
| 1 1 15 | 2.1745 | 41.49 | 2 | 314.1 | 2.6 | 39.8 | 3.9 |
| 0 3 −6 | 2.1667 | 41.65 | 2 | 780.1 | 16.1 | 93.1 | 20.9 |
| 2 2 11 | 2.1284 | 42.44 | 2 | 312.0 | 2.5 | 42.6 | 4.2 |
| 1 3 11 | 2.0873 | 43.31 | 2 | 262.8 | 1.7 | 34.6 | 2.7 |
| −1 2 11 | 2.0860 | 43.34 | 2 | 386.1 | 3.6 | 51.3 | 5.9 |
| 2 0 −12 | 2.0436 | 44.29 | 2 | 354.1 | 2.9 | 44.8 | 4.3 |
| 1 0 16 | 2.0154 | 44.94 | 2 | 337.4 | 2.5 | 44.4 | 4.2 |
| 1 3 12 | 2.0129 | 45.00 | 2 | 375.2 | 3.1 | 47.7 | 4.8 |
| 3 1 1 | 1.9909 | 45.52 | 2 | 350.0 | 2.6 | 46.3 | 4.4 |
| 3 2 −1 | 1.9909 | 45.52 | 2 | 348.8 | 2.6 | 46.2 | 4.4 |
| 1 −2 11 | 1.9507 | 46.52 | 2 | 645.2 | 8.6 | 87.2 | 15.1 |
| 1 3 −11 | 1.9502 | 46.53 | 2 | 635.6 | 8.3 | 86.2 | 14.8 |
| 1 1 17 | 1.9492 | 46.55 | 2 | 726.2 | 10.8 | 97.9 | 19.0 |
| 1 0 −17 | 1.9480 | 46.59 | 2 | 735.1 | 11.1 | 100.5 | 20.0 |
| 1 4 −1 | 1.9413 | 46.76 | 2 | 524.6 | 5.6 | 71.1 | 10.0 |
| 1 −3 1 | 1.9409 | 46.77 | 2 | 557.5 | 6.3 | 74.6 | 11.0 |
| 1 3 13 | 1.9399 | 46.79 | 2 | 608.0 | 7.5 | 83.3 | 13.7 |
| −1 2 13 | 1.9387 | 46.82 | 2 | 658.1 | 8.8 | 88.4 | 15.3 |
| 1 1 −17 | 1.9112 | 47.54 | 2 | 315.8 | 2.0 | 41.3 | 3.3 |
| 3 1 7 | 1.8469 | 49.30 | 2 | 742.9 | 10.0 | 102.1 | 18.8 |
| 3 2 −7 | 1.8458 | 49.33 | 2 | 744.8 | 10.0 | 102.9 | 19.1 |
| 3 3 3 | 1.8442 | 49.38 | 2 | 460.7 | 3.8 | 63.4 | 7.2 |
| 3 0 −3 | 1.8432 | 49.41 | 2 | 490.0 | 4.3 | 66.7 | 8.0 |
| 2 0 14 | 1.8344 | 49.66 | 2 | 575.0 | 5.9 | 83.1 | 12.3 |
| 2 2 −14 | 1.8330 | 49.70 | 2 | 583.1 | 6.0 | 84.3 | 12.6 |
| 2 4 6 | 1.8240 | 49.96 | 2 | 604.5 | 6.4 | 87.2 | 13.4 |
| −2 2 6 | 1.8227 | 50.00 | 2 | 629.8 | 6.9 | 91.0 | 14.6 |
| 3 3 5 | 1.8100 | 50.38 | 2 | 341.2 | 2.0 | 41.9 | 3.1 |
| 0 2 −16 | 1.8095 | 50.39 | 2 | 287.8 | 1.4 | 42.8 | 3.2 |
| 3 0 −5 | 1.8087 | 50.41 | 2 | 355.6 | 2.2 | 45.1 | 3.5 |
| 1 4 9 | 1.7973 | 50.75 | 2 | 280.3 | 1.3 | 39.7 | 2.7 |
| 0 4 −7 | 1.6574 | 55.39 | 2 | 265.5 | 1.0 | 42.7 | 2.7 |
| 0 4 −8 | 1.6250 | 56.59 | 2 | 747.8 | 7.4 | 101.3 | 14.8 |
| 0 2 20 | 1.6228 | 56.67 | 2 | 906.3 | 10.8 | 124.7 | 22.3 |
| 1 5 −3 | 1.5224 | 60.79 | 2 | 311.7 | 1.1 | 45.7 | 2.7 |
| 1 −4 3 | 1.5222 | 60.80 | 2 | 296.5 | 1.0 | 44.7 | 2.6 |
| 4 2 0 | 1.5110 | 61.30 | 2 | 679.4 | 5.1 | 93.0 | 11.0 |
| 1 −1 21 | 1.4907 | 62.23 | 2 | 376.1 | 1.5 | 56.4 | 4.0 |
| 1 2 −21 | 1.4901 | 62.25 | 2 | 361.9 | 1.4 | 53.9 | 3.6 |
| 1 5 9 | 1.4782 | 62.81 | 2 | 474.1 | 2.3 | 71.1 | 6.2 |
| −1 4 9 | 1.4777 | 62.84 | 2 | 452.4 | 2.1 | 69.7 | 6.0 |
| 0 3 −18 | 1.4583 | 63.77 | 2 | 326.8 | 1.1 | 51.7 | 3.2 |
| 0 5 2 | 1.4479 | 64.28 | 2 | 382.8 | 1.5 | 60.6 | 4.4 |
| 3 2 17 | 1.4406 | 64.65 | 2 | 322.7 | 1.0 | 49.5 | 2.9 |
| 3 1 −17 | 1.4391 | 64.72 | 2 | 345.6 | 1.2 | 52.0 | 3.2 |
| 3 5 −1 | 1.4370 | 64.83 | 2 | 452.7 | 2.0 | 68.9 | 5.6 |
| 3 4 13 | 1.4368 | 64.84 | 2 | 519.4 | 2.6 | 78.9 | 7.3 |
| 3 −2 1 | 1.4366 | 64.85 | 2 | 471.4 | 2.2 | 72.6 | 6.2 |
| −3 1 13 | 1.4353 | 64.91 | 2 | 547.3 | 2.9 | 84.8 | 8.4 |
| 2 2 22 | 1.3993 | 66.80 | 2 | 396.3 | 1.4 | 55.4 | 3.5 |
| 2 0 −22 | 1.3980 | 66.87 | 2 | 416.8 | 1.6 | 57.8 | 3.8 |
| 4 3 10 | 1.3704 | 68.40 | 2 | 434.4 | 1.6 | 71.2 | 5.5 |
| 4 1 −10 | 1.3693 | 68.47 | 2 | 460.4 | 1.8 | 75.8 | 6.3 |

### Limits

As a test, six supercells were drawn from the harmonic phonons' own distribution of displacements, with zero-point motion. This is the rms force that the harmonic constants miss in them, as a share of the whole, at the first of 100, 300 and 600 K where it passes 40%. A large share need not shift an element's mean frequency much.

| T (K) | All atoms of ordering F3-1 | Li | Ag | In | I | Au |
| --- | --- | --- | --- | --- | --- | --- |
| 300 | 40% | 41% | 68% | 28% | 34% | 45% |

| T (K) | All atoms of ordering F3-32 | Li | Ag | In | I | Au |
| --- | --- | --- | --- | --- | --- | --- |
| 100 | 25% | 27% | 45% | 17% | 22% | 29% |
| 300 | 48% | 43% | 81% | 29% | 35% | 63% |

Texture, absorption, anomalous scattering and diffuse scattering are left out. Each ordering is periodic, so lines that come only from its order would be weaker, broader or absent in a disordered sample. Neutrons are strongly absorbed by natural In, and that absorption is left out. In ordering F3-1 40% of the rms force at 300 K isn't harmonic, so its values at that temperature and above are rough. In ordering F3-32 48% of the rms force at 300 K isn't harmonic, so its values at that temperature and above are rough. For Ag in ordering F3-32 45% of the rms force isn't harmonic at 100 K, so that element's motion is rough from there. No separate long-range electric term is added to the phonons, so the splitting of longitudinal from transverse optical modes is missing at Γ and rough near it.

## Local structure and the atoms' vibrations of polymorph F3

The phonons here are calculated in the learned interatomic potential that was used for the structure search.

Total scattering and X-ray absorption fine structure see distances between atoms, blurred by vibration. Neighbours tend to move together, so the blur is less than their separate motions would give. For two atoms joined by the unit vector d, the mean square relative displacement is σ² = d·U₁·d + d·U₂·d − 2⟨(d·u₁)(d·u₂)⟩, where U is an atom's own mean square displacement and the last term is summed over all the phonons with their phases.

Polymorph F3 is an ensemble of orderings. This covers ordering F3-1 (P1, 40 atoms) and ordering F3-32 (P1, 40 atoms), which stand for 73% and 25% of its weight at 300 K, each for itself and for any uncalculated orderings that are assigned to it.

### Ordering F3-1

The phonons are the learned potential's, from a supercell of 320 atoms and a mesh of 14×12×2 wave vectors. Distances are those of its static structure, with no thermal expansion.

#### Near contacts

Each row is a set of contacts that symmetry makes equal, in the first shell of its two elements. Two elements are listed if their shortest distance is within 1.25 times the larger of their nearest-neighbour distances. A shell ends at the widest gap in their distances that begins within 1.35 times the shortest. σ² is in Å². The last column is the share of the two atoms' separate motion at 300 K that their moving together removes.

| Pair | Length (Å) | In the primitive cell | σ² at 20 K | σ² at 100 K | σ² at 200 K | σ² at 300 K | σ² at 450 K | σ² at 600 K | Correlation |
| --- | --- | --- | --- | --- | --- | --- | --- | --- | --- |
| Li–Ag | 3.461 | 1 | 0.0129 | 0.0223 | 0.0373 | 0.0536 | 0.0788 | 0.1042 | 34% |
| Li–I | 2.729 | 1 | 0.0090 | 0.0098 | 0.0128 | 0.0169 | 0.0237 | 0.0308 | 79% |
| Li–I | 2.731 | 1 | 0.0090 | 0.0098 | 0.0129 | 0.0170 | 0.0239 | 0.0310 | 79% |
| Li–I | 2.734 | 1 | 0.0091 | 0.0099 | 0.0130 | 0.0173 | 0.0242 | 0.0316 | 80% |
| Li–I | 2.735 | 1 | 0.0091 | 0.0100 | 0.0131 | 0.0173 | 0.0243 | 0.0316 | 80% |
| Li–I | 2.742 | 1 | 0.0092 | 0.0101 | 0.0133 | 0.0176 | 0.0248 | 0.0322 | 79% |
| Li–I | 2.742 | 1 | 0.0092 | 0.0101 | 0.0133 | 0.0177 | 0.0249 | 0.0324 | 79% |
| Li–I | 2.743 | 1 | 0.0092 | 0.0101 | 0.0133 | 0.0177 | 0.0249 | 0.0324 | 79% |
| Li–I | 2.746 | 1 | 0.0093 | 0.0102 | 0.0135 | 0.0180 | 0.0254 | 0.0330 | 78% |
| Li–I | 2.749 | 1 | 0.0093 | 0.0102 | 0.0136 | 0.0181 | 0.0255 | 0.0332 | 79% |
| Li–I | 2.750 | 1 | 0.0096 | 0.0105 | 0.0139 | 0.0186 | 0.0262 | 0.0342 | 79% |
| Li–I | 2.755 | 1 | 0.0094 | 0.0104 | 0.0138 | 0.0184 | 0.0260 | 0.0339 | 79% |
| Li–I | 2.759 | 1 | 0.0096 | 0.0106 | 0.0141 | 0.0188 | 0.0266 | 0.0347 | 80% |
| Li–I | 2.759 | 1 | 0.0096 | 0.0105 | 0.0141 | 0.0188 | 0.0265 | 0.0346 | 80% |
| Li–I | 2.759 | 1 | 0.0095 | 0.0105 | 0.0140 | 0.0187 | 0.0265 | 0.0345 | 79% |
| Li–I | 2.768 | 1 | 0.0098 | 0.0109 | 0.0147 | 0.0197 | 0.0278 | 0.0364 | 80% |
| Li–I | 2.776 | 1 | 0.0097 | 0.0109 | 0.0148 | 0.0198 | 0.0281 | 0.0367 | 78% |
| Ag–Ag | 3.102 | 1 | 0.0067 | 0.0209 | 0.0408 | 0.0608 | 0.0910 | 0.1213 | 28% |
| Ag–Ag | 3.108 | 1 | 0.0067 | 0.0209 | 0.0408 | 0.0609 | 0.0911 | 0.1214 | 30% |
| Ag–I | 2.806 | 1 | 0.0026 | 0.0042 | 0.0075 | 0.0110 | 0.0163 | 0.0216 | 87% |
| Ag–I | 2.807 | 1 | 0.0026 | 0.0043 | 0.0076 | 0.0111 | 0.0164 | 0.0218 | 86% |
| Ag–I | 2.809 | 1 | 0.0026 | 0.0043 | 0.0076 | 0.0111 | 0.0165 | 0.0219 | 87% |
| Ag–I | 2.846 | 1 | 0.0027 | 0.0047 | 0.0083 | 0.0122 | 0.0181 | 0.0241 | 82% |
| Ag–I | 2.850 | 1 | 0.0028 | 0.0049 | 0.0089 | 0.0131 | 0.0194 | 0.0258 | 84% |
| Ag–I | 2.851 | 1 | 0.0028 | 0.0049 | 0.0089 | 0.0130 | 0.0193 | 0.0257 | 83% |
| Ag–I | 2.854 | 1 | 0.0028 | 0.0050 | 0.0090 | 0.0133 | 0.0197 | 0.0262 | 83% |
| Ag–I | 2.861 | 1 | 0.0028 | 0.0048 | 0.0085 | 0.0125 | 0.0186 | 0.0247 | 83% |
| Ag–I | 2.881 | 1 | 0.0032 | 0.0059 | 0.0108 | 0.0159 | 0.0237 | 0.0315 | 83% |
| Ag–I | 2.882 | 1 | 0.0032 | 0.0059 | 0.0108 | 0.0160 | 0.0238 | 0.0316 | 83% |
| Ag–I | 2.883 | 1 | 0.0032 | 0.0059 | 0.0108 | 0.0160 | 0.0238 | 0.0316 | 83% |
| Ag–I | 2.903 | 1 | 0.0034 | 0.0067 | 0.0124 | 0.0184 | 0.0274 | 0.0364 | 81% |
| Ag–I | 2.906 | 1 | 0.0034 | 0.0068 | 0.0125 | 0.0185 | 0.0275 | 0.0366 | 81% |
| Ag–I | 2.912 | 1 | 0.0035 | 0.0070 | 0.0130 | 0.0192 | 0.0286 | 0.0381 | 80% |
| Ag–I | 2.938 | 1 | 0.0035 | 0.0070 | 0.0129 | 0.0191 | 0.0285 | 0.0379 | 79% |
| Ag–I | 2.945 | 1 | 0.0036 | 0.0072 | 0.0134 | 0.0198 | 0.0296 | 0.0393 | 77% |
| Ag–Au | 3.030 | 1 | 0.0046 | 0.0128 | 0.0247 | 0.0368 | 0.0550 | 0.0732 | 54% |
| Ag–Au | 3.044 | 1 | 0.0049 | 0.0140 | 0.0271 | 0.0405 | 0.0606 | 0.0807 | 50% |
| Ag–Au | 3.077 | 1 | 0.0061 | 0.0200 | 0.0392 | 0.0586 | 0.0878 | 0.1169 | 39% |
| Ag–Au | 3.083 | 1 | 0.0063 | 0.0209 | 0.0409 | 0.0611 | 0.0916 | 0.1220 | 37% |
| Ag–Au | 3.090 | 1 | 0.0062 | 0.0205 | 0.0401 | 0.0598 | 0.0896 | 0.1194 | 33% |
| Ag–Au | 3.682 | 1 | 0.0065 | 0.0220 | 0.0432 | 0.0646 | 0.0968 | 0.1290 | 21% |
| Ag–Au | 3.690 | 1 | 0.0071 | 0.0250 | 0.0491 | 0.0734 | 0.1099 | 0.1465 | 24% |
| Ag–Au | 3.700 | 1 | 0.0071 | 0.0247 | 0.0486 | 0.0726 | 0.1088 | 0.1450 | 24% |
| Ag–Au | 3.750 | 1 | 0.0067 | 0.0227 | 0.0446 | 0.0666 | 0.0997 | 0.1329 | 27% |
| Ag–Au | 3.833 | 1 | 0.0060 | 0.0197 | 0.0385 | 0.0575 | 0.0861 | 0.1147 | 28% |
| In–I | 2.718 | 1 | 0.0016 | 0.0018 | 0.0028 | 0.0039 | 0.0057 | 0.0075 | 93% |
| In–I | 2.719 | 1 | 0.0016 | 0.0019 | 0.0028 | 0.0040 | 0.0058 | 0.0077 | 94% |
| In–I | 2.719 | 1 | 0.0016 | 0.0018 | 0.0028 | 0.0039 | 0.0057 | 0.0076 | 93% |
| In–I | 2.719 | 1 | 0.0016 | 0.0019 | 0.0028 | 0.0040 | 0.0058 | 0.0077 | 93% |
| In–I | 2.719 | 1 | 0.0016 | 0.0018 | 0.0028 | 0.0039 | 0.0057 | 0.0075 | 94% |
| In–I | 2.720 | 1 | 0.0016 | 0.0019 | 0.0029 | 0.0040 | 0.0058 | 0.0077 | 94% |
| In–I | 2.721 | 1 | 0.0016 | 0.0019 | 0.0028 | 0.0040 | 0.0058 | 0.0076 | 93% |
| In–I | 2.721 | 1 | 0.0016 | 0.0019 | 0.0028 | 0.0040 | 0.0058 | 0.0076 | 93% |
| In–I | 2.721 | 1 | 0.0016 | 0.0019 | 0.0028 | 0.0040 | 0.0058 | 0.0076 | 94% |
| In–I | 2.723 | 1 | 0.0016 | 0.0019 | 0.0029 | 0.0040 | 0.0058 | 0.0077 | 94% |
| In–I | 2.723 | 1 | 0.0016 | 0.0019 | 0.0028 | 0.0040 | 0.0058 | 0.0077 | 94% |
| In–I | 2.724 | 1 | 0.0016 | 0.0019 | 0.0029 | 0.0040 | 0.0059 | 0.0077 | 94% |
| In–I | 2.724 | 1 | 0.0016 | 0.0019 | 0.0029 | 0.0040 | 0.0059 | 0.0078 | 94% |
| In–I | 2.724 | 1 | 0.0016 | 0.0019 | 0.0029 | 0.0040 | 0.0058 | 0.0077 | 93% |
| In–I | 2.724 | 1 | 0.0016 | 0.0019 | 0.0029 | 0.0040 | 0.0059 | 0.0077 | 94% |
| In–I | 2.725 | 1 | 0.0016 | 0.0019 | 0.0029 | 0.0040 | 0.0059 | 0.0078 | 93% |
| Au–I | 2.555 | 1 | 0.0012 | 0.0014 | 0.0021 | 0.0029 | 0.0042 | 0.0055 | 96% |
| Au–I | 2.555 | 1 | 0.0012 | 0.0014 | 0.0021 | 0.0029 | 0.0042 | 0.0055 | 96% |
| Au–I | 2.563 | 1 | 0.0012 | 0.0014 | 0.0022 | 0.0030 | 0.0044 | 0.0058 | 96% |
| Au–I | 2.563 | 1 | 0.0012 | 0.0014 | 0.0022 | 0.0030 | 0.0044 | 0.0058 | 96% |
| Au–I | 2.565 | 1 | 0.0012 | 0.0014 | 0.0022 | 0.0031 | 0.0044 | 0.0058 | 96% |
| Au–I | 2.567 | 1 | 0.0012 | 0.0014 | 0.0022 | 0.0030 | 0.0044 | 0.0058 | 96% |
| Au–I | 2.567 | 1 | 0.0012 | 0.0014 | 0.0022 | 0.0031 | 0.0045 | 0.0059 | 96% |
| Au–I | 2.571 | 1 | 0.0012 | 0.0015 | 0.0022 | 0.0031 | 0.0045 | 0.0060 | 95% |
| Au–Au | 3.058 | 1 | 0.0039 | 0.0113 | 0.0220 | 0.0328 | 0.0491 | 0.0654 | 57% |

Where a shell is narrow, a measurement sees its thermal σ² and the static variance of its lengths added together. By kind, and split at any gap of over 0.2 Å, these are:

| Pair | Contacts in the primitive cell | Mean length (Å) | Static variance (Å²) | Thermal σ² at 20 K (Å²) | At 300 K | Range of lengths (Å) | Range of σ² at 300 K |
| --- | --- | --- | --- | --- | --- | --- | --- |
| Li–Ag | 1 | 3.461 | 0.0000 | 0.0129 | 0.0536 | 3.461 to 3.461 | 0.0536 to 0.0536 |
| Li–I | 16 | 2.749 | 0.0002 | 0.0093 | 0.0181 | 2.729 to 2.776 | 0.0169 to 0.0198 |
| Ag–Ag | 2 | 3.105 | 0.0000 | 0.0067 | 0.0608 | 3.102 to 3.108 | 0.0608 to 0.0609 |
| Ag–I | 16 | 2.871 | 0.0018 | 0.0031 | 0.0150 | 2.806 to 2.945 | 0.0110 to 0.0198 |
| Ag–Au from 3.03 Å | 5 | 3.065 | 0.0006 | 0.0056 | 0.0514 | 3.030 to 3.090 | 0.0368 to 0.0611 |
| Ag–Au from 3.68 Å | 5 | 3.731 | 0.0032 | 0.0067 | 0.0670 | 3.682 to 3.833 | 0.0575 to 0.0734 |
| In–I | 16 | 2.721 | 0.0000 | 0.0016 | 0.0040 | 2.718 to 2.725 | 0.0039 to 0.0040 |
| Au–I | 8 | 2.563 | 0.0000 | 0.0012 | 0.0030 | 2.555 to 2.571 | 0.0029 to 0.0031 |
| Au–Au | 1 | 3.058 | 0.0000 | 0.0039 | 0.0328 | 3.058 to 3.058 | 0.0328 to 0.0328 |

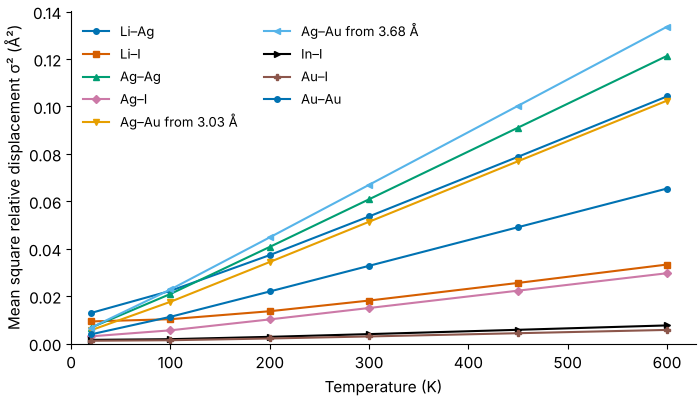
The mean σ² of each kind of near contact in ordering F3-1. A stiff bond has a small value that rises slowly.

#### Pair distribution

Every pair within 13.5 Å adds a Gaussian of variance σ² at its distance. With ρᵢⱼ(r) the pairs of two elements per Å and per atom, each counted from both of its atoms, ρ the atoms per Å³ and w an element's weight, G(r) = Σ wᵢ·wⱼ·ρᵢⱼ(r)/(⟨w⟩²·r) − 4πr·ρ. Here ρ = 1/36.161. For X-rays w is taken as the atomic number, and for neutrons it is the natural element's scattering length in pymatgen's table. That length is negative for Li, whose pairs with the other elements give negative peaks. At 300 K, in 1/Å²:

| r (Å) | X-rays | neutrons |
| --- | --- | --- |
| 1.20 | −0.42 | −0.42 |
| 1.30 | −0.45 | −0.45 |
| 1.40 | −0.49 | −0.49 |
| 1.50 | −0.52 | −0.52 |
| 1.60 | −0.56 | −0.56 |
| 1.70 | −0.59 | −0.59 |
| 1.80 | −0.63 | −0.63 |
| 1.90 | −0.66 | −0.66 |
| 2.00 | −0.70 | −0.69 |
| 2.10 | −0.73 | −0.73 |
| 2.20 | −0.76 | −0.76 |
| 2.30 | −0.80 | −0.80 |
| 2.40 | −0.80 | −0.82 |
| 2.50 | 0.20 | 0.17 |
| 2.60 | 1.10 | 0.95 |
| 2.70 | 1.56 | 1.15 |
| 2.80 | 0.95 | 0.82 |
| 2.90 | 0.17 | 0.33 |
| 3.00 | −0.20 | −0.01 |
| 3.10 | −0.54 | −0.42 |
| 3.20 | −0.76 | −0.71 |
| 3.30 | −0.88 | −0.89 |
| 3.40 | −0.94 | −0.97 |
| 3.50 | −0.92 | −0.96 |
| 3.60 | −0.80 | −0.83 |
| 3.70 | −0.59 | −0.57 |
| 3.80 | −0.27 | −0.21 |
| 3.90 | 0.11 | 0.21 |
| 4.00 | 0.53 | 0.66 |
| 4.10 | 0.92 | 1.07 |
| 4.20 | 1.22 | 1.37 |
| 4.30 | 1.35 | 1.50 |
| 4.40 | 1.31 | 1.46 |
| 4.50 | 1.14 | 1.27 |
| 4.60 | 0.88 | 0.99 |
| 4.70 | 0.62 | 0.67 |
| 4.80 | 0.44 | 0.42 |
| 4.90 | 0.32 | 0.23 |
| 5.00 | 0.23 | 0.10 |
| 5.10 | 0.20 | 0.06 |
| 5.20 | −0.13 | −0.27 |
| 5.30 | −0.47 | −0.58 |
| 5.40 | −0.63 | −0.69 |
| 5.50 | −0.71 | −0.72 |
| 5.60 | −0.71 | −0.69 |
| 5.70 | −0.67 | −0.62 |
| 5.80 | −0.60 | −0.53 |
| 5.90 | −0.53 | −0.44 |
| 6.00 | −0.47 | −0.39 |
| 6.10 | −0.45 | −0.38 |
| 6.20 | −0.43 | −0.39 |
| 6.30 | −0.38 | −0.37 |
| 6.40 | −0.26 | −0.29 |
| 6.50 | −0.12 | −0.18 |
| 6.60 | −0.03 | −0.12 |
| 6.70 | −0.08 | −0.16 |
| 6.80 | −0.24 | −0.29 |
| 6.90 | −0.43 | −0.44 |
| 7.00 | −0.51 | −0.48 |
| 7.10 | −0.41 | −0.33 |
| 7.20 | −0.11 | 0.01 |
| 7.30 | 0.34 | 0.50 |
| 7.40 | 0.82 | 1.01 |
| 7.50 | 1.22 | 1.41 |
| 7.60 | 1.42 | 1.59 |
| 7.70 | 1.39 | 1.50 |
| 7.80 | 1.16 | 1.21 |
| 7.90 | 0.82 | 0.81 |
| 8.00 | 0.44 | 0.40 |

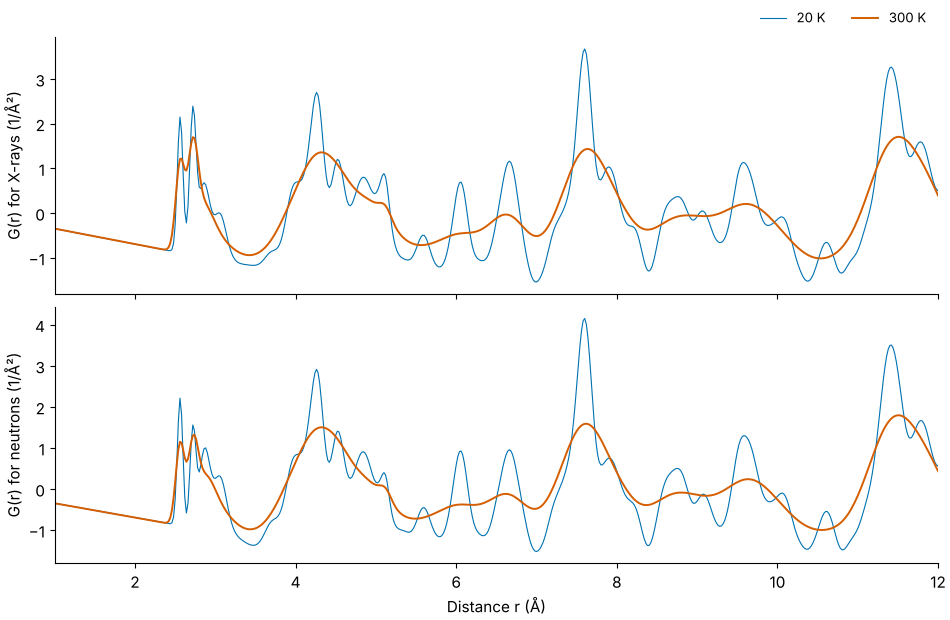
The reduced pair distribution function of ordering F3-1 at 20 and 300 K, weighted for X-rays and for neutrons. The peaks' widths come from harmonic vibration alone, with no instrument's blur.

#### Kinetic energies and isotopes

An atom's kinetic energy K is half of its share of every mode's energy, and its mean force constant is its mass times its mean square angular frequency. K exceeds the classical 3kT/2 by an amount that, when hot, goes as the force constant over the mass, so among one element's sites the stiffest draws the heavy isotopes most. Modes too soft to count elsewhere are given their classical energy here. For a nominal isotope one unit heavier than the element's mean mass m, whether or not it has one, ln β = (K/kT − 3/2)/(m + 1), to first order in the mass. For the first site below at 300 K that is (44.901/25.852 − 1.5)/(6.94 + 1) = 29.83×10⁻³. Between two phases at equilibrium the difference of their 1000 ln β is the vibrational part of the fractionation, per thousand. In the heaviest elements the nucleus's size matters more.

| Element | Atoms | Nearest neighbour (Å) | K at 20 K (meV) | K at 300 K | K at 600 K | Force constant (N/m) | 1000 ln β at 300 K | At 600 K |
| --- | --- | --- | --- | --- | --- | --- | --- | --- |
| Li | 1 | 2.729 | 26.741 | 44.901 | 80.694 | 35 | 29.83 | 7.64 |
| Li | 1 | 2.743 | 25.105 | 44.212 | 80.335 | 31 | 26.48 | 6.77 |
| Li | 1 | 2.742 | 25.707 | 44.482 | 80.476 | 32 | 27.79 | 7.11 |
| Li | 1 | 2.746 | 25.551 | 44.412 | 80.440 | 32 | 27.45 | 7.02 |
| Ag | 1 | 2.809 | 6.571 | 39.216 | 77.776 | 38 | 0.16 | 0.04 |
| Ag | 1 | 2.846 | 6.729 | 39.230 | 77.783 | 39 | 0.16 | 0.04 |
| Ag | 1 | 2.807 | 6.633 | 39.224 | 77.780 | 38 | 0.16 | 0.04 |
| Ag | 1 | 2.806 | 6.630 | 39.224 | 77.780 | 38 | 0.16 | 0.04 |
| In | 1 | 2.719 | 11.930 | 40.336 | 78.343 | 144 | 0.52 | 0.13 |
| In | 1 | 2.719 | 11.932 | 40.336 | 78.343 | 144 | 0.52 | 0.13 |
| In | 1 | 2.718 | 11.969 | 40.355 | 78.352 | 145 | 0.53 | 0.13 |
| In | 1 | 2.720 | 11.932 | 40.337 | 78.343 | 144 | 0.52 | 0.13 |
| I | 1 | 2.723 | 6.927 | 39.360 | 77.850 | 59 | 0.18 | 0.04 |
| I | 1 | 2.567 | 8.196 | 39.553 | 77.946 | 79 | 0.23 | 0.06 |
| I | 1 | 2.571 | 8.814 | 39.626 | 77.983 | 86 | 0.26 | 0.06 |
| I | 1 | 2.719 | 6.932 | 39.365 | 77.852 | 60 | 0.18 | 0.04 |
| I | 1 | 2.724 | 7.655 | 39.438 | 77.888 | 67 | 0.20 | 0.05 |
| I | 1 | 2.719 | 7.237 | 39.378 | 77.858 | 61 | 0.18 | 0.05 |
| I | 1 | 2.567 | 8.621 | 39.599 | 77.970 | 83 | 0.25 | 0.06 |
| I | 1 | 2.721 | 6.944 | 39.361 | 77.850 | 59 | 0.18 | 0.04 |
| I | 1 | 2.724 | 6.881 | 39.352 | 77.845 | 58 | 0.17 | 0.04 |
| I | 1 | 2.724 | 6.942 | 39.363 | 77.851 | 59 | 0.18 | 0.04 |
| I | 1 | 2.565 | 8.317 | 39.587 | 77.964 | 82 | 0.24 | 0.06 |
| I | 1 | 2.725 | 7.643 | 39.434 | 77.886 | 67 | 0.20 | 0.05 |
| I | 1 | 2.719 | 7.251 | 39.379 | 77.858 | 61 | 0.18 | 0.05 |
| I | 1 | 2.555 | 8.029 | 39.571 | 77.956 | 81 | 0.24 | 0.06 |
| I | 1 | 2.721 | 6.919 | 39.363 | 77.851 | 59 | 0.18 | 0.04 |
| I | 1 | 2.719 | 6.921 | 39.363 | 77.851 | 60 | 0.18 | 0.04 |
| I | 1 | 2.718 | 6.976 | 39.369 | 77.854 | 60 | 0.18 | 0.05 |
| I | 1 | 2.721 | 7.663 | 39.441 | 77.890 | 67 | 0.20 | 0.05 |
| I | 1 | 2.724 | 6.909 | 39.355 | 77.847 | 59 | 0.17 | 0.04 |
| I | 1 | 2.563 | 8.816 | 39.630 | 77.985 | 87 | 0.26 | 0.06 |
| I | 1 | 2.723 | 6.919 | 39.357 | 77.848 | 59 | 0.18 | 0.04 |
| I | 1 | 2.563 | 8.824 | 39.632 | 77.986 | 87 | 0.26 | 0.06 |
| I | 1 | 2.555 | 8.029 | 39.572 | 77.957 | 81 | 0.24 | 0.06 |
| I | 1 | 2.720 | 7.236 | 39.377 | 77.857 | 61 | 0.18 | 0.05 |
| Au | 1 | 2.567 | 6.740 | 39.413 | 77.877 | 100 | 0.12 | 0.03 |
| Au | 1 | 2.565 | 6.683 | 39.412 | 77.876 | 100 | 0.12 | 0.03 |
| Au | 1 | 2.563 | 6.580 | 39.405 | 77.873 | 99 | 0.12 | 0.03 |
| Au | 1 | 2.555 | 6.560 | 39.422 | 77.882 | 102 | 0.13 | 0.03 |

### Ordering F3-32

The phonons are the learned potential's, from a supercell of 320 atoms and a mesh of 14×12×2 wave vectors. Distances are those of its static structure, with no thermal expansion.

#### Near contacts

Each row is a set of contacts that symmetry makes equal, in the first shell of its two elements. Two elements are listed if their shortest distance is within 1.25 times the larger of their nearest-neighbour distances. A shell ends at the widest gap in their distances that begins within 1.35 times the shortest. σ² is in Å². The last column is the share of the two atoms' separate motion at 300 K that their moving together removes.

| Pair | Length (Å) | In the primitive cell | σ² at 20 K | σ² at 100 K | σ² at 200 K | σ² at 300 K | σ² at 450 K | σ² at 600 K | Correlation |
| --- | --- | --- | --- | --- | --- | --- | --- | --- | --- |
| Li–Li | 3.411 | 1 | 0.0171 | 0.0214 | 0.0302 | 0.0410 | 0.0584 | 0.0764 | 47% |
| Li–Li | 3.412 | 1 | 0.0172 | 0.0215 | 0.0304 | 0.0412 | 0.0588 | 0.0769 | 47% |
| Li–I | 2.730 | 1 | 0.0090 | 0.0098 | 0.0128 | 0.0169 | 0.0237 | 0.0309 | 79% |
| Li–I | 2.731 | 1 | 0.0090 | 0.0098 | 0.0129 | 0.0170 | 0.0239 | 0.0310 | 80% |
| Li–I | 2.732 | 1 | 0.0091 | 0.0099 | 0.0130 | 0.0171 | 0.0241 | 0.0313 | 80% |
| Li–I | 2.733 | 1 | 0.0091 | 0.0099 | 0.0130 | 0.0172 | 0.0241 | 0.0314 | 80% |
| Li–I | 2.737 | 1 | 0.0091 | 0.0100 | 0.0131 | 0.0174 | 0.0245 | 0.0319 | 80% |
| Li–I | 2.737 | 1 | 0.0090 | 0.0099 | 0.0130 | 0.0172 | 0.0242 | 0.0315 | 79% |
| Li–I | 2.737 | 1 | 0.0091 | 0.0100 | 0.0131 | 0.0174 | 0.0245 | 0.0319 | 79% |
| Li–I | 2.744 | 1 | 0.0091 | 0.0101 | 0.0133 | 0.0177 | 0.0249 | 0.0324 | 79% |
| Li–I | 2.758 | 1 | 0.0094 | 0.0104 | 0.0139 | 0.0185 | 0.0261 | 0.0340 | 79% |
| Li–I | 2.760 | 1 | 0.0095 | 0.0105 | 0.0140 | 0.0186 | 0.0263 | 0.0343 | 79% |
| Li–I | 2.762 | 1 | 0.0097 | 0.0107 | 0.0144 | 0.0192 | 0.0272 | 0.0354 | 80% |
| Li–I | 2.762 | 1 | 0.0097 | 0.0107 | 0.0143 | 0.0191 | 0.0270 | 0.0352 | 80% |
| Li–I | 2.766 | 1 | 0.0097 | 0.0107 | 0.0143 | 0.0191 | 0.0271 | 0.0353 | 79% |
| Li–I | 2.767 | 1 | 0.0097 | 0.0108 | 0.0145 | 0.0194 | 0.0275 | 0.0359 | 79% |
| Li–I | 2.767 | 1 | 0.0097 | 0.0107 | 0.0143 | 0.0192 | 0.0271 | 0.0354 | 79% |
| Li–I | 2.771 | 1 | 0.0097 | 0.0109 | 0.0147 | 0.0197 | 0.0280 | 0.0365 | 80% |
| Li–Au | 3.390 | 1 | 0.0157 | 0.0311 | 0.0548 | 0.0798 | 0.1181 | 0.1566 | 29% |
| Li–Au | 3.394 | 1 | 0.0157 | 0.0311 | 0.0548 | 0.0798 | 0.1181 | 0.1567 | 29% |
| Li–Au | 3.434 | 1 | 0.0157 | 0.0313 | 0.0553 | 0.0806 | 0.1192 | 0.1582 | 28% |
| Li–Au | 3.435 | 1 | 0.0157 | 0.0313 | 0.0553 | 0.0806 | 0.1193 | 0.1583 | 28% |
| Li–Au | 3.473 | 1 | 0.0141 | 0.0269 | 0.0467 | 0.0677 | 0.0999 | 0.1324 | 29% |
| Li–Au | 3.474 | 1 | 0.0141 | 0.0270 | 0.0468 | 0.0678 | 0.1001 | 0.1327 | 29% |
| Li–Au | 3.640 | 1 | 0.0135 | 0.0246 | 0.0420 | 0.0607 | 0.0894 | 0.1185 | 34% |
| Li–Au | 3.648 | 1 | 0.0134 | 0.0241 | 0.0411 | 0.0594 | 0.0875 | 0.1159 | 35% |
| Ag–Ag | 3.117 | 1 | 0.0070 | 0.0224 | 0.0437 | 0.0652 | 0.0976 | 0.1300 | 26% |
| Ag–Ag | 3.132 | 1 | 0.0074 | 0.0239 | 0.0467 | 0.0698 | 0.1045 | 0.1392 | 23% |
| Ag–I | 2.803 | 1 | 0.0026 | 0.0042 | 0.0075 | 0.0110 | 0.0163 | 0.0216 | 87% |
| Ag–I | 2.803 | 1 | 0.0026 | 0.0042 | 0.0075 | 0.0109 | 0.0162 | 0.0215 | 87% |
| Ag–I | 2.805 | 1 | 0.0026 | 0.0043 | 0.0076 | 0.0111 | 0.0164 | 0.0218 | 87% |
| Ag–I | 2.807 | 1 | 0.0027 | 0.0043 | 0.0076 | 0.0112 | 0.0165 | 0.0220 | 87% |
| Ag–I | 2.845 | 1 | 0.0028 | 0.0048 | 0.0087 | 0.0127 | 0.0189 | 0.0251 | 83% |
| Ag–I | 2.846 | 1 | 0.0028 | 0.0048 | 0.0087 | 0.0128 | 0.0190 | 0.0252 | 83% |
| Ag–I | 2.848 | 1 | 0.0028 | 0.0049 | 0.0088 | 0.0130 | 0.0193 | 0.0256 | 83% |
| Ag–I | 2.851 | 1 | 0.0028 | 0.0050 | 0.0089 | 0.0131 | 0.0195 | 0.0259 | 83% |
| Ag–I | 2.881 | 1 | 0.0032 | 0.0059 | 0.0108 | 0.0159 | 0.0236 | 0.0314 | 83% |
| Ag–I | 2.881 | 1 | 0.0032 | 0.0059 | 0.0108 | 0.0159 | 0.0236 | 0.0314 | 83% |
| Ag–I | 2.882 | 1 | 0.0032 | 0.0059 | 0.0109 | 0.0161 | 0.0239 | 0.0318 | 83% |
| Ag–I | 2.885 | 1 | 0.0032 | 0.0060 | 0.0110 | 0.0163 | 0.0242 | 0.0322 | 83% |
| Ag–I | 2.907 | 1 | 0.0035 | 0.0070 | 0.0130 | 0.0192 | 0.0286 | 0.0381 | 82% |
| Ag–I | 2.907 | 1 | 0.0035 | 0.0071 | 0.0132 | 0.0195 | 0.0291 | 0.0387 | 81% |
| Ag–I | 2.907 | 1 | 0.0035 | 0.0069 | 0.0129 | 0.0190 | 0.0284 | 0.0377 | 81% |
| Ag–I | 2.908 | 1 | 0.0035 | 0.0071 | 0.0132 | 0.0195 | 0.0290 | 0.0386 | 81% |
| Ag–Au | 3.094 | 1 | 0.0069 | 0.0235 | 0.0461 | 0.0689 | 0.1032 | 0.1376 | 34% |
| Ag–Au | 3.100 | 1 | 0.0070 | 0.0244 | 0.0479 | 0.0717 | 0.1073 | 0.1430 | 32% |
| Ag–Au | 3.104 | 1 | 0.0072 | 0.0251 | 0.0494 | 0.0739 | 0.1107 | 0.1475 | 29% |
| Ag–Au | 3.111 | 1 | 0.0075 | 0.0265 | 0.0521 | 0.0779 | 0.1167 | 0.1555 | 27% |
| Ag–Au | 3.692 | 1 | 0.0076 | 0.0270 | 0.0532 | 0.0796 | 0.1193 | 0.1589 | 23% |
| Ag–Au | 3.703 | 1 | 0.0074 | 0.0262 | 0.0516 | 0.0772 | 0.1157 | 0.1542 | 23% |
| Ag–Au | 3.706 | 1 | 0.0073 | 0.0260 | 0.0511 | 0.0764 | 0.1144 | 0.1524 | 24% |
| Ag–Au | 3.709 | 1 | 0.0073 | 0.0260 | 0.0511 | 0.0764 | 0.1145 | 0.1526 | 24% |
| In–I | 2.718 | 1 | 0.0016 | 0.0018 | 0.0028 | 0.0039 | 0.0057 | 0.0075 | 93% |
| In–I | 2.719 | 1 | 0.0016 | 0.0019 | 0.0028 | 0.0040 | 0.0058 | 0.0077 | 93% |
| In–I | 2.719 | 1 | 0.0016 | 0.0019 | 0.0028 | 0.0040 | 0.0058 | 0.0077 | 93% |
| In–I | 2.720 | 1 | 0.0016 | 0.0018 | 0.0028 | 0.0040 | 0.0057 | 0.0076 | 94% |
| In–I | 2.720 | 1 | 0.0016 | 0.0019 | 0.0029 | 0.0040 | 0.0059 | 0.0077 | 93% |
| In–I | 2.721 | 1 | 0.0016 | 0.0019 | 0.0028 | 0.0040 | 0.0058 | 0.0076 | 94% |
| In–I | 2.721 | 1 | 0.0016 | 0.0019 | 0.0028 | 0.0040 | 0.0058 | 0.0076 | 93% |
| In–I | 2.721 | 1 | 0.0016 | 0.0019 | 0.0029 | 0.0040 | 0.0059 | 0.0078 | 94% |
| In–I | 2.722 | 1 | 0.0016 | 0.0019 | 0.0028 | 0.0040 | 0.0058 | 0.0077 | 94% |
| In–I | 2.722 | 1 | 0.0016 | 0.0019 | 0.0028 | 0.0040 | 0.0058 | 0.0077 | 94% |
| In–I | 2.723 | 1 | 0.0016 | 0.0019 | 0.0028 | 0.0040 | 0.0058 | 0.0077 | 94% |
| In–I | 2.723 | 1 | 0.0016 | 0.0019 | 0.0029 | 0.0040 | 0.0058 | 0.0077 | 93% |
| In–I | 2.724 | 1 | 0.0016 | 0.0019 | 0.0029 | 0.0040 | 0.0059 | 0.0077 | 94% |
| In–I | 2.724 | 1 | 0.0016 | 0.0019 | 0.0029 | 0.0040 | 0.0059 | 0.0077 | 93% |
| In–I | 2.726 | 1 | 0.0016 | 0.0019 | 0.0029 | 0.0041 | 0.0059 | 0.0078 | 93% |
| In–I | 2.726 | 1 | 0.0016 | 0.0019 | 0.0029 | 0.0041 | 0.0059 | 0.0078 | 93% |
| Au–I | 2.557 | 1 | 0.0012 | 0.0014 | 0.0021 | 0.0029 | 0.0042 | 0.0055 | 96% |
| Au–I | 2.557 | 1 | 0.0012 | 0.0014 | 0.0021 | 0.0029 | 0.0042 | 0.0055 | 96% |
| Au–I | 2.558 | 1 | 0.0012 | 0.0014 | 0.0021 | 0.0029 | 0.0042 | 0.0055 | 96% |
| Au–I | 2.558 | 1 | 0.0012 | 0.0014 | 0.0021 | 0.0029 | 0.0042 | 0.0055 | 96% |
| Au–I | 2.563 | 1 | 0.0012 | 0.0014 | 0.0022 | 0.0030 | 0.0044 | 0.0058 | 96% |
| Au–I | 2.564 | 1 | 0.0012 | 0.0014 | 0.0022 | 0.0030 | 0.0044 | 0.0058 | 96% |
| Au–I | 2.564 | 1 | 0.0012 | 0.0014 | 0.0022 | 0.0030 | 0.0044 | 0.0058 | 96% |
| Au–I | 2.564 | 1 | 0.0012 | 0.0014 | 0.0022 | 0.0030 | 0.0044 | 0.0058 | 96% |
| Au–Au | 3.114 | 1 | 0.0051 | 0.0169 | 0.0332 | 0.0496 | 0.0743 | 0.0991 | 44% |

Where a shell is narrow, a measurement sees its thermal σ² and the static variance of its lengths added together. By kind, and split at any gap of over 0.2 Å, these are:

| Pair | Contacts in the primitive cell | Mean length (Å) | Static variance (Å²) | Thermal σ² at 20 K (Å²) | At 300 K | Range of lengths (Å) | Range of σ² at 300 K |
| --- | --- | --- | --- | --- | --- | --- | --- |
| Li–Li | 2 | 3.412 | 0.0000 | 0.0172 | 0.0411 | 3.411 to 3.412 | 0.0410 to 0.0412 |
| Li–I | 16 | 2.750 | 0.0002 | 0.0093 | 0.0182 | 2.730 to 2.771 | 0.0169 to 0.0197 |
| Li–Au | 8 | 3.486 | 0.0092 | 0.0147 | 0.0720 | 3.390 to 3.648 | 0.0594 to 0.0806 |
| Ag–Ag | 2 | 3.125 | 0.0001 | 0.0072 | 0.0675 | 3.117 to 3.132 | 0.0652 to 0.0698 |
| Ag–I | 16 | 2.860 | 0.0015 | 0.0030 | 0.0148 | 2.803 to 2.908 | 0.0109 to 0.0195 |
| Ag–Au from 3.09 Å | 4 | 3.102 | 0.0000 | 0.0071 | 0.0731 | 3.094 to 3.111 | 0.0689 to 0.0779 |
| Ag–Au from 3.69 Å | 4 | 3.702 | 0.0000 | 0.0074 | 0.0774 | 3.692 to 3.709 | 0.0764 to 0.0796 |
| In–I | 16 | 2.722 | 0.0000 | 0.0016 | 0.0040 | 2.718 to 2.726 | 0.0039 to 0.0041 |
| Au–I | 8 | 2.561 | 0.0000 | 0.0012 | 0.0030 | 2.557 to 2.564 | 0.0029 to 0.0030 |
| Au–Au | 1 | 3.114 | 0.0000 | 0.0051 | 0.0496 | 3.114 to 3.114 | 0.0496 to 0.0496 |

#### Pair distribution

Every pair within 13.5 Å adds a Gaussian of variance σ² at its distance. With ρᵢⱼ(r) the pairs of two elements per Å and per atom, each counted from both of its atoms, ρ the atoms per Å³ and w an element's weight, G(r) = Σ wᵢ·wⱼ·ρᵢⱼ(r)/(⟨w⟩²·r) − 4πr·ρ. Here ρ = 1/36.234. For X-rays w is taken as the atomic number, and for neutrons it is the natural element's scattering length in pymatgen's table. That length is negative for Li, whose pairs with the other elements give negative peaks. At 300 K, in 1/Å²:

| r (Å) | X-rays | neutrons |
| --- | --- | --- |
| 1.20 | −0.42 | −0.42 |
| 1.30 | −0.45 | −0.45 |
| 1.40 | −0.49 | −0.49 |
| 1.50 | −0.52 | −0.52 |
| 1.60 | −0.55 | −0.55 |
| 1.70 | −0.59 | −0.59 |
| 1.80 | −0.62 | −0.62 |
| 1.90 | −0.66 | −0.66 |
| 2.00 | −0.69 | −0.69 |
| 2.10 | −0.73 | −0.73 |
| 2.20 | −0.76 | −0.76 |
| 2.30 | −0.79 | −0.80 |
| 2.40 | −0.79 | −0.81 |
| 2.50 | 0.26 | 0.24 |
| 2.60 | 1.08 | 0.93 |
| 2.70 | 1.57 | 1.17 |
| 2.80 | 0.95 | 0.82 |
| 2.90 | 0.08 | 0.20 |
| 3.00 | −0.34 | −0.20 |
| 3.10 | −0.65 | −0.57 |
| 3.20 | −0.80 | −0.78 |
| 3.30 | −0.88 | −0.89 |
| 3.40 | −0.92 | −0.96 |
| 3.50 | −0.91 | −0.95 |
| 3.60 | −0.82 | −0.85 |
| 3.70 | −0.62 | −0.63 |
| 3.80 | −0.32 | −0.28 |
| 3.90 | 0.08 | 0.16 |
| 4.00 | 0.51 | 0.63 |
| 4.10 | 0.93 | 1.08 |
| 4.20 | 1.25 | 1.41 |
| 4.30 | 1.40 | 1.56 |
| 4.40 | 1.36 | 1.52 |
| 4.50 | 1.17 | 1.33 |
| 4.60 | 0.90 | 1.02 |
| 4.70 | 0.62 | 0.69 |
| 4.80 | 0.43 | 0.44 |
| 4.90 | 0.32 | 0.27 |
| 5.00 | 0.28 | 0.18 |
| 5.10 | 0.27 | 0.16 |
| 5.20 | −0.08 | −0.21 |
| 5.30 | −0.44 | −0.56 |
| 5.40 | −0.64 | −0.73 |
| 5.50 | −0.74 | −0.80 |
| 5.60 | −0.76 | −0.80 |
| 5.70 | −0.73 | −0.74 |
| 5.80 | −0.67 | −0.65 |
| 5.90 | −0.59 | −0.56 |
| 6.00 | −0.52 | −0.48 |
| 6.10 | −0.47 | −0.43 |
| 6.20 | −0.43 | −0.41 |
| 6.30 | −0.37 | −0.36 |
| 6.40 | −0.26 | −0.26 |
| 6.50 | −0.12 | −0.13 |
| 6.60 | −0.03 | −0.05 |
| 6.70 | −0.06 | −0.08 |
| 6.80 | −0.22 | −0.21 |
| 6.90 | −0.41 | −0.39 |
| 7.00 | −0.52 | −0.48 |
| 7.10 | −0.45 | −0.38 |
| 7.20 | −0.18 | −0.07 |
| 7.30 | 0.25 | 0.40 |
| 7.40 | 0.73 | 0.92 |
| 7.50 | 1.14 | 1.34 |
| 7.60 | 1.38 | 1.57 |
| 7.70 | 1.40 | 1.55 |
| 7.80 | 1.22 | 1.33 |
| 7.90 | 0.92 | 0.98 |
| 8.00 | 0.57 | 0.59 |

#### Kinetic energies and isotopes

An atom's kinetic energy K is half of its share of every mode's energy, and its mean force constant is its mass times its mean square angular frequency. K exceeds the classical 3kT/2 by an amount that, when hot, goes as the force constant over the mass, so among one element's sites the stiffest draws the heavy isotopes most. Modes too soft to count elsewhere are given their classical energy here. For a nominal isotope one unit heavier than the element's mean mass m, whether or not it has one, ln β = (K/kT − 3/2)/(m + 1), to first order in the mass. For the first site below at 300 K that is (44.893/25.852 − 1.5)/(6.94 + 1) = 29.79×10⁻³. Between two phases at equilibrium the difference of their 1000 ln β is the vibrational part of the fractionation, per thousand. In the heaviest elements the nucleus's size matters more.

| Element | Atoms | Nearest neighbour (Å) | K at 20 K (meV) | K at 300 K | K at 600 K | Force constant (N/m) | 1000 ln β at 300 K | At 600 K |
| --- | --- | --- | --- | --- | --- | --- | --- | --- |
| Li | 1 | 2.730 | 26.724 | 44.893 | 80.690 | 35 | 29.79 | 7.63 |
| Li | 1 | 2.732 | 25.737 | 44.494 | 80.483 | 32 | 27.85 | 7.13 |
| Li | 1 | 2.737 | 25.604 | 44.434 | 80.451 | 32 | 27.56 | 7.05 |
| Li | 1 | 2.758 | 24.825 | 44.161 | 80.311 | 31 | 26.23 | 6.71 |
| Ag | 1 | 2.803 | 6.592 | 39.221 | 77.778 | 38 | 0.16 | 0.04 |
| Ag | 1 | 2.807 | 6.553 | 39.214 | 77.775 | 37 | 0.16 | 0.04 |
| Ag | 1 | 2.805 | 6.579 | 39.220 | 77.778 | 38 | 0.16 | 0.04 |
| Ag | 1 | 2.803 | 6.600 | 39.221 | 77.778 | 38 | 0.16 | 0.04 |
| In | 1 | 2.719 | 11.937 | 40.338 | 78.344 | 144 | 0.52 | 0.13 |
| In | 1 | 2.718 | 11.975 | 40.356 | 78.353 | 146 | 0.53 | 0.13 |
| In | 1 | 2.719 | 11.929 | 40.336 | 78.343 | 144 | 0.52 | 0.13 |
| In | 1 | 2.720 | 11.893 | 40.318 | 78.334 | 142 | 0.51 | 0.13 |
| I | 1 | 2.722 | 6.929 | 39.359 | 77.849 | 59 | 0.18 | 0.04 |
| I | 1 | 2.557 | 8.026 | 39.566 | 77.954 | 80 | 0.24 | 0.06 |
| I | 1 | 2.558 | 8.013 | 39.568 | 77.955 | 80 | 0.24 | 0.06 |
| I | 1 | 2.722 | 6.903 | 39.359 | 77.849 | 59 | 0.18 | 0.04 |
| I | 1 | 2.721 | 7.654 | 39.442 | 77.890 | 67 | 0.20 | 0.05 |
| I | 1 | 2.723 | 6.900 | 39.358 | 77.848 | 59 | 0.18 | 0.04 |
| I | 1 | 2.557 | 8.020 | 39.565 | 77.953 | 80 | 0.24 | 0.06 |
| I | 1 | 2.721 | 6.925 | 39.361 | 77.850 | 59 | 0.18 | 0.04 |
| I | 1 | 2.724 | 6.887 | 39.355 | 77.847 | 59 | 0.17 | 0.04 |
| I | 1 | 2.718 | 6.961 | 39.369 | 77.854 | 60 | 0.18 | 0.05 |
| I | 1 | 2.558 | 8.012 | 39.567 | 77.954 | 80 | 0.24 | 0.06 |
| I | 1 | 2.720 | 6.907 | 39.360 | 77.849 | 59 | 0.18 | 0.04 |
| I | 1 | 2.719 | 7.232 | 39.377 | 77.857 | 61 | 0.18 | 0.05 |
| I | 1 | 2.563 | 8.821 | 39.630 | 77.985 | 87 | 0.26 | 0.06 |
| I | 1 | 2.726 | 7.622 | 39.435 | 77.887 | 67 | 0.20 | 0.05 |
| I | 1 | 2.724 | 7.634 | 39.435 | 77.887 | 67 | 0.20 | 0.05 |
| I | 1 | 2.723 | 6.942 | 39.362 | 77.851 | 59 | 0.18 | 0.04 |
| I | 1 | 2.726 | 7.623 | 39.435 | 77.886 | 67 | 0.20 | 0.05 |
| I | 1 | 2.720 | 7.229 | 39.375 | 77.856 | 61 | 0.18 | 0.05 |
| I | 1 | 2.564 | 8.820 | 39.631 | 77.985 | 87 | 0.26 | 0.06 |
| I | 1 | 2.719 | 7.240 | 39.377 | 77.858 | 61 | 0.18 | 0.05 |
| I | 1 | 2.564 | 8.828 | 39.631 | 77.985 | 87 | 0.26 | 0.06 |
| I | 1 | 2.564 | 8.838 | 39.633 | 77.987 | 87 | 0.26 | 0.07 |
| I | 1 | 2.721 | 7.226 | 39.374 | 77.856 | 60 | 0.18 | 0.05 |
| Au | 1 | 2.557 | 6.644 | 39.427 | 77.884 | 103 | 0.13 | 0.03 |
| Au | 1 | 2.557 | 6.640 | 39.427 | 77.884 | 103 | 0.13 | 0.03 |
| Au | 1 | 2.564 | 6.527 | 39.399 | 77.870 | 98 | 0.12 | 0.03 |
| Au | 1 | 2.563 | 6.531 | 39.400 | 77.870 | 98 | 0.12 | 0.03 |

### Limits

As a test, six supercells were drawn from the harmonic phonons' own distribution of displacements, with zero-point motion. This is the rms force that the harmonic constants miss in them, as a share of the whole, at the first of 100, 300 and 600 K where it passes 40%. A large share need not shift an element's mean frequency much.

| T (K) | All atoms of ordering F3-1 | Li | Ag | In | I | Au |
| --- | --- | --- | --- | --- | --- | --- |
| 300 | 40% | 41% | 68% | 28% | 34% | 45% |

| T (K) | All atoms of ordering F3-32 | Li | Ag | In | I | Au |
| --- | --- | --- | --- | --- | --- | --- |
| 100 | 25% | 27% | 45% | 17% | 22% | 29% |
| 300 | 48% | 43% | 81% | 29% | 35% | 63% |

The motion is harmonic, so the peaks are symmetric. These values have no error bar of their own. In ordering F3-1 40% of the rms force at 300 K isn't harmonic, so its values at that temperature and above are rough. In ordering F3-32 48% of the rms force at 300 K isn't harmonic, so its values at that temperature and above are rough. For Ag in ordering F3-32 45% of the rms force isn't harmonic at 100 K, so that element's motion is rough from there. No separate long-range electric term is added to the phonons, so the splitting of longitudinal from transverse optical modes is missing at Γ and rough near it. Neutrons are strongly absorbed by natural In, and that absorption is left out.

## Optical properties of LiInAgAuI6 in polymorph F3

Values are for ordering F3-1 (P1) alone. It stands for 73% of this polymorph's weight at 300 K, which includes any orderings that have no DFT of their own.

#### Set-up

The cell has 40 atoms, and these vectors in Å, which fix the axes x, y and z and all fractional coordinates: a₁ = (5.9757, 0.0106, 0.0044); a₂ = (-2.8950, 7.1396, 0.0240); a₃ = (-0.2228, -2.2773, 34.8110). The ground state is that of r²SCAN+rVV10 in VASP, at 600 eV on a 4×3×1 mesh, with 384 valence electrons.

```
       N       E                     dE             d eps       ncg     rms          rms(c)
DAV:   1    -0.986541869738E+03   -0.98654E+03   -0.94714E+00  6285   0.401E+01    0.914E+00
DAV:   2    -0.986100200161E+03    0.44167E+00   -0.12144E+02  6540   0.466E+01    0.791E+00
DAV:   3    -0.985093140140E+03    0.10071E+01   -0.62068E+01  6495   0.248E+01    0.582E+00
DAV:   4    -0.985228607381E+03   -0.13547E+00   -0.22535E+00  6555   0.720E+00    0.558E+00
DAV:   5    -0.985189978045E+03    0.38629E-01   -0.16076E-01  6615   0.293E+00    0.491E+00
DAV:   6    -0.985098277507E+03    0.91701E-01   -0.91433E-02  6600   0.589E+00    0.203E+00
DAV:   7    -0.985110555610E+03   -0.12278E-01   -0.38605E-01  6645   0.582E+00    0.156E+00
DAV:   8    -0.985122015236E+03   -0.11460E-01   -0.17132E-01  6180   0.148E+00    0.224E+00
DAV:   9    -0.985122528333E+03   -0.51310E-03   -0.13289E-02  6690   0.638E-01    0.225E+00
DAV:  10    -0.985125449382E+03   -0.29210E-02   -0.18092E-03  6375   0.306E-01    0.237E+00
DAV:  11    -0.985103423737E+03    0.22026E-01   -0.68206E-03  6210   0.202E+00    0.131E+00
DAV:  12    -0.985090994001E+03    0.12430E-01   -0.54212E-02  6465   0.300E+00    0.165E+00
DAV:  13    -0.985095989161E+03   -0.49952E-02   -0.51837E-02  6585   0.911E-01    0.145E+00
DAV:  14    -0.985095280054E+03    0.70911E-03   -0.36356E-03  6690   0.503E-01    0.137E+00
DAV:  15    -0.985096170346E+03   -0.89029E-03   -0.27533E-03  6300   0.767E-01    0.151E+00
DAV:  16    -0.985094242778E+03    0.19276E-02   -0.52131E-03  6285   0.793E-01    0.777E-01
DAV:  17    -0.985094289609E+03   -0.46831E-04   -0.39325E-03  6540   0.204E-01    0.607E-01
DAV:  18    -0.985094392127E+03   -0.10252E-03   -0.28622E-04  5715   0.940E-02    0.619E-01
DAV:  19    -0.985094232789E+03    0.15934E-03   -0.88522E-05  4560   0.160E-01    0.490E-01
DAV:  20    -0.985094233465E+03   -0.67582E-06   -0.88296E-04  6255   0.637E-01    0.282E-01
DAV:  21    -0.985094577402E+03   -0.34394E-03   -0.28764E-03  5940   0.126E-01    0.425E-01
DAV:  22    -0.985094455379E+03    0.12202E-03   -0.15905E-04  5880   0.145E-01    0.331E-01
DAV:  23    -0.985094411274E+03    0.44105E-04   -0.56934E-05  3645   0.703E-02    0.338E-01
DAV:  24    -0.985094340422E+03    0.70851E-04   -0.12716E-04  4755   0.120E-01    0.265E-01
DAV:  25    -0.985094312293E+03    0.28129E-04   -0.22658E-04  4485   0.963E-02    0.223E-01
DAV:  26    -0.985094315957E+03   -0.36642E-05   -0.13505E-04  4815   0.454E-02    0.189E-01
DAV:  27    -0.985094314878E+03    0.10793E-05   -0.16029E-05  2580   0.314E-02
   1 F= -.98509431E+03 E0= -.98509431E+03  d E =-.396389E-16
```

Its density was then held while many empty bands were found on other meshes. ε₂ is the sum of the squared dipoles of all the vertical transitions at each energy, broadened by Gaussians of 0.1 eV, since tetrahedra need too much memory in so large a cell. This treats electrons and holes as independent, so it has no excitons, no local fields and no transitions that need a phonon. These are the optical run's main settings.

```
ENCUT = 600
NBANDS = 599
ISMEAR = 0
SIGMA = 0.1
METAGGA = R2SCAN
LUSE_VDW = True
BPARAM = 11.95
CPARAM = 0.0093
ICHARG = 11
LOPTICS = True
OMEGAMAX = 120
NEDOS = 12001
CSHIFT = 1e-06
```

#### Convergence

On the 4×3×1 mesh VASP's real part begins with the static tensor:

```
  frequency dependent      REAL DIELECTRIC FUNCTION (independent particle, no local field effects) density-density
     E(ev)        X           Y           Z
    0.000000    4.778249    4.818761    4.736937
```

On the 5×4×1 mesh VASP's real part begins with the static tensor:

```
  frequency dependent      REAL DIELECTRIC FUNCTION (independent particle, no local field effects) density-density
     E(ev)        X           Y           Z
    0.000000    4.774045    4.810390    4.736974
```

| Mesh | Distinct points | Bands | Complete to (eV) | Least direct gap (eV) | ε₁(0) along x | Along y | Along z | Mean |
| --- | --- | --- | --- | --- | --- | --- | --- | --- |
| 4×3×1 | 7 | 600 | 23.29 | 2.243 | 4.778 | 4.818 | 4.736 | 4.777 |
| 5×4×1 | 11 | 600 | 23.33 | 2.313 | 4.773 | 4.810 | 4.736 | 4.773 |

A run is complete up to its top band's lowest level, measured from the valence top. VASP rounds the number of bands up to suit its processors, so two meshes can have unlike numbers. The finer mesh is the one used from here on. As a check, the static limit was also summed directly from the dipoles at the mesh's points, as ε = 1 + (8π e²/V) Σ w r²/ΔE, where r² is the squared dipole as a mean over x, y and z, with e² = 14.400 eV Å, V = 1486.62 Å³ and w each point's weight with its spins. That gives 4.773, against 4.774 from VASP. Up to 21 eV, where both runs are complete, this sum is 4.738 on the coarser mesh and 4.734 on the finer. The table shows how this sum and the oscillator strengths build up with the transitions' energy.

| Up to (eV) | ε₁(0) so far | Electrons' worth of strength |
| --- | --- | --- |
| 3 | 1.128 | 1.04 |
| 4 | 1.488 | 5.92 |
| 5 | 2.036 | 18.02 |
| 6 | 2.750 | 41.29 |
| 7 | 3.275 | 65.03 |
| 8 | 3.703 | 90.95 |
| 9 | 4.037 | 116.73 |
| 10 | 4.246 | 136.95 |
| 12 | 4.481 | 166.87 |
| 14 | 4.591 | 186.73 |
| 16 | 4.659 | 203.06 |
| 18 | 4.698 | 215.00 |
| 20 | 4.724 | 225.07 |
| 22 | 4.743 | 233.89 |
| 24 | 4.756 | 241.56 |
| 26 | 4.763 | 246.45 |
| 28 | 4.766 | 248.26 |
| 30 | 4.767 | 249.34 |
| all | 4.773 | 263.33 |

A complete set of bands would give about the cell's 384 electrons, so 121 are missing, all in transitions above 23.33 eV. One electron's strength at the energy ΔE adds (4π e² ħ²/mV)/ΔE² = 0.93 eV²/ΔE² to the static permittivity. So the permittivity here is too low, by at most 121 × 0.93/23.33² = 0.21, and by less as far as those transitions lie higher.

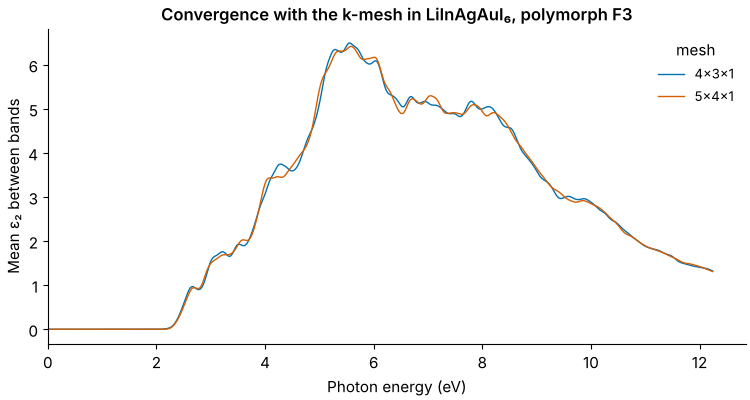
The mean ε₂ of transitions between bands on each k-mesh, as calculated, with no shift and no further smoothing.

#### The gap

The band edges were sought on the finer mesh and in a further run at the held density, at Γ and at the band edges' own points. These are VASP's levels in eV round the gap, where the edges and the least direct gap lie.

```
 k-point     2 :       0.5000    0.0000    0.0000
  band No.  band energies     occupation
    191       1.7306      2.00000
    192       1.8333      2.00000
    193       4.0760      0.00000
    194       4.1633      0.00000
 k-point     3 :       0.0000    0.0000    0.0000
  band No.  band energies     occupation
    191       1.4442      2.00000
    192       1.5399      2.00000
    193       3.9283      0.00000
    194       4.0799      0.00000
```

So r²SCAN+rVV10 has the valence top at (0.5, 0, 0) and the conduction bottom at Γ, and its gap is 3.9283 − 1.8333 = 2.095 eV. The least direct gap is 2.243 eV, at (0.5, 0, 0).

A semilocal functional tends to make gaps too narrow, so the levels were calculated again in the hybrid HSE06. A gap needs fewer k-points than a spectrum does. It was run at 500 eV on a 3×2×1 mesh, with the band edges' own points added at no weight where the mesh lacks them. r²SCAN was run first with the same settings and no rVV10, to give the starting orbitals and a gap to compare with.

```
 k-point     5 :       0.5000    0.0000    0.0000
  band No.  band energies     occupation
    191       1.7426      2.00000
    192       1.8410      2.00000
    193       4.0897      0.00000
    194       4.1853      0.00000
 k-point     1 :       0.0000    0.0000    0.0000
  band No.  band energies     occupation
    191       1.4542      2.00000
    192       1.5490      2.00000
    193       3.9550      0.00000
    194       4.1045      0.00000
```

Its gap is 3.9550 − 1.8410 = 2.114 eV, and its least direct gap among these few points 2.249 eV. The hybrid then took these settings and cycles.

```
ENCUT = 500
NBANDS = 220
GGA = PE
LHFCALC = True
HFSCREEN = 0.20787
PRECFOCK = Fast
```

```
       N       E                     dE             d eps       ncg     rms          rms(c)
DAV:   1    -0.999346640310E+02   -0.99935E+02   -0.46694E+00  3690   0.202E+01    0.882E+00
DAV:   2    -0.100095319912E+03   -0.16066E+00   -0.14503E+00  4400   0.672E+00    0.689E+00
DAV:   3    -0.100108624589E+03   -0.13305E-01   -0.14965E-01  4270   0.257E+00    0.502E+00
DAV:   4    -0.100108137778E+03    0.48681E-03   -0.33617E-02  3730   0.147E+00    0.369E+00
DAV:   5    -0.100107269390E+03    0.86839E-03   -0.84989E-03  2080   0.857E-01    0.270E+00
DAV:   6    -0.100106667613E+03    0.60178E-03   -0.35512E-03  1990   0.661E-01    0.199E+00
DAV:   7    -0.100106454508E+03    0.21311E-03   -0.25951E-03  1610   0.655E-01
   1 F= -.10010645E+03 E0= -.10010645E+03  d E =-.376870E-14
```

These are its levels at every point that was run.

```
 k-point     1 :       0.0000    0.0000    0.0000
  band No.  band energies     occupation
    191       1.0221      2.00000
    192       1.1086      2.00000
    193       4.1284      0.00000
    194       4.2941      0.00000
 k-point     2 :       0.3333    0.0000    0.0000
  band No.  band energies     occupation
    191       1.2407      2.00000
    192       1.3395      2.00000
    193       4.3942      0.00000
    194       4.4624      0.00000
 k-point     3 :       0.0000    0.5000    0.0000
  band No.  band energies     occupation
    191       1.1217      2.00000
    192       1.2364      2.00000
    193       4.2785      0.00000
    194       4.4127      0.00000
 k-point     4 :       0.3333    0.5000    0.0000
  band No.  band energies     occupation
    191       1.2203      2.00000
    192       1.2682      2.00000
    193       4.3706      0.00000
    194       4.4115      0.00000
 k-point     5 :       0.5000    0.0000    0.0000
  band No.  band energies     occupation
    191       1.3078      2.00000
    192       1.4252      1.99943
    193       4.2944      0.00000
    194       4.3973      0.00000
```

The valence top lies at (0.5, 0, 0) and the conduction bottom at Γ, so the gap is 4.1284 − 1.4252 = 2.703 eV. Among these points the least direct gap is 2.869 eV, at (0.5, 0, 0). At the same settings the hybrid thus changes the gap by +0.589 eV. Those settings, with no rVV10, a lower cutoff and fewer points, take the gap from r²SCAN+rVV10's 2.095 to 2.114 eV, which no error bar here covers. Against the gap of the spectrum's own bands, HSE06's lies 2.7032 − 2.0950 = 0.6082 eV higher. Moving all their empty levels up by that puts their least direct gap at 2.243 + 0.608 = 2.85 eV.

For an error bar both were run again on a 2×2×1 mesh. First r²SCAN, then HSE06:

```
 k-point     2 :       0.5000    0.0000    0.0000
  band No.  band energies     occupation
    191       1.7439      2.00000
    192       1.8428      2.00000
    193       4.0889      0.00000
    194       4.1848      0.00000
 k-point     1 :       0.0000    0.0000    0.0000
  band No.  band energies     occupation
    191       1.4557      2.00000
    192       1.5505      2.00000
    193       3.9544      0.00000
    194       4.1040      0.00000
```

```
 k-point     2 :       0.5000    0.0000    0.0000
  band No.  band energies     occupation
    191       1.3086      2.00000
    192       1.4246      2.00000
    193       4.2937      0.00000
    194       4.3988      0.00000
 k-point     1 :       0.0000    0.0000    0.0000
  band No.  band energies     occupation
    191       1.0219      2.00000
    192       1.1067      2.00000
    193       4.1288      0.00000
    194       4.2951      0.00000
```

Here the gaps are 3.9544 − 1.8428 = 2.112 eV and 4.1288 − 1.4246 = 2.704 eV, so the hybrid's change is +0.593 eV. HSE06's gaps on the two meshes differ by |2.7032 − 2.7042| = 0.0010 eV.

Heavy atoms' orbitals make up part of the band edges, so r²SCAN was also run with spinors and spin–orbit coupling, self-consistently on a 2×2×1 mesh with the band edges' own points added. These are the edges without the coupling, and then with it, where each level holds one electron.

```
 k-point     2 :       0.5000    0.0000    0.0000
  band No.  band energies     occupation
    191       1.7471      2.00000
    192       1.8440      2.00000
    193       4.0882      0.00000
    194       4.1851      0.00000
 k-point     1 :       0.0000    0.0000    0.0000
  band No.  band energies     occupation
    191       1.4584      2.00000
    192       1.5519      2.00000
    193       3.9542      0.00000
    194       4.1040      0.00000
```

```
 k-point     2 :       0.5000    0.0000    0.0000
  band No.  band energies     occupation
    381       1.8265      1.00000
    382       1.8265      1.00000
    383       1.9352      1.00000
    384       1.9352      1.00000
    385       4.1162      0.00000
    386       4.1162      0.00000
    387       4.2069      0.00000
    388       4.2069      0.00000
 k-point     1 :       0.0000    0.0000    0.0000
  band No.  band energies     occupation
    381       1.6483      1.00000
    382       1.6483      1.00000
    383       1.7230      1.00000
    384       1.7230      1.00000
    385       3.9762      0.00000
    386       3.9762      0.00000
    387       4.1261      0.00000
    388       4.1261      0.00000
```

The gap goes from 3.9542 − 1.8440 = 2.110 eV to 3.9762 − 1.9352 = 2.041 eV, a change of -0.069 eV. Added to HSE06's gap, that gives 2.63 eV. The spectrum below leaves the coupling out.

#### Which transitions are allowed

A transition's oscillator strength along an axis is f = ΔE |r|² / (ħ²/2m), with r the dipole between its two states, read from VASP's file WAVEDER. It is added up over degenerate levels, for one spin. ħ²/2m is 3.810 eV Å². Here and below, physical constants are CODATA's. V1 is the highest filled band and C1 the lowest empty one. Here a transition counts as allowed if f reaches 0.05 along some axis, as forbidden if it stays under 0.001, and as weak in between. These are the lowest at the points of the further run, among those from at most the 11 highest filled bands to at most the 7 lowest empty ones, with r²SCAN+rVV10's own energies.

At (0.4, 0, 0):

| ΔE (eV) | From | To | r² along x, y, z (Å²) | f along x | f along y | f along z | Kind |
| --- | --- | --- | --- | --- | --- | --- | --- |
| 2.313 | V1 (I p 53%, Ag d 23% and Au d 20%) | C1 (In s 50% and I p 40%) | 0.0228, 0.0073, 0.0529 | 0.0138 | 0.0045 | 0.0321 | weak |
| 2.388 | V1 (I p 53%, Ag d 23% and Au d 20%) | C2 (In s 49% and I p 41%) | 0.0035, 0.0507, 0.0025 | 0.0022 | 0.0318 | 0.0016 | weak |
| 2.409 | V2 (I p 56%, Ag d 26% and Au d 15%) | C1 (In s 50% and I p 40%) | 0.0106, 0.0020, 0.0181 | 0.0067 | 0.0013 | 0.0114 | weak |
| 2.478 | V1 (I p 53%, Ag d 23% and Au d 20%) | C3 (In s 49% and I p 42%) | 0.0157, 0.0169, 0.0080 | 0.0102 | 0.0110 | 0.0052 | weak |
| 2.484 | V2 (I p 56%, Ag d 26% and Au d 15%) | C2 (In s 49% and I p 41%) | 0.0416, 0.0026, 0.0573 | 0.0272 | 0.0017 | 0.0374 | weak |
| 2.574 | V2 (I p 56%, Ag d 26% and Au d 15%) | C3 (In s 49% and I p 42%) | 0.0103, 0.0249, 0.0281 | 0.0069 | 0.0168 | 0.0190 | weak |
| 2.583 | V1 (I p 53%, Ag d 23% and Au d 20%) | C4 (In s 49% and I p 43%) | 0.0066, 0.0094, 0.0088 | 0.0045 | 0.0064 | 0.0059 | weak |
| 2.659 | V3 (I p 57%, Au d 24% and Ag d 15%) | C1 (In s 50% and I p 40%) | 0.0286, 0.0076, 0.0183 | 0.0200 | 0.0053 | 0.0128 | weak |
| 2.678 | V2 (I p 56%, Ag d 26% and Au d 15%) | C4 (In s 49% and I p 43%) | 0.0036, 0.0013, 0.0001 | 0.0025 | 0.0009 | 0.0001 | weak |
| 2.734 | V3 (I p 57%, Au d 24% and Ag d 15%) | C2 (In s 49% and I p 41%) | 0.0083, 0.0097, 0.0261 | 0.0059 | 0.0070 | 0.0187 | weak |
| 2.735 | V4 (I p 60%, Au d 21% and Ag d 16%) | C1 (In s 50% and I p 40%) | 0.0347, 0.0055, 0.0359 | 0.0249 | 0.0039 | 0.0257 | weak |
| 2.778 | V5 (I p 64%, Ag d 17% and Au d 17%) | C1 (In s 50% and I p 40%) | 0.0136, 0.0049, 0.0037 | 0.0099 | 0.0035 | 0.0027 | weak |

At (0.5, 0, 0):

| ΔE (eV) | From | To | r² along x, y, z (Å²) | f along x | f along y | f along z | Kind |
| --- | --- | --- | --- | --- | --- | --- | --- |
| 2.243 | V1 (I p 53%, Ag d 22% and Au d 20%) | C1 (In s 51% and I p 39%) | 0.0241, 0.0173, 0.0773 | 0.0142 | 0.0102 | 0.0455 | weak |
| 2.330 | V1 (I p 53%, Ag d 22% and Au d 20%) | C2 (In s 49% and I p 40%) | 0.0022, 0.0724, 0.0005 | 0.0014 | 0.0443 | 0.0003 | weak |
| 2.345 | V2 (I p 56%, Ag d 26% and Au d 15%) | C1 (In s 51% and I p 39%) | 0.0080, 0.0042, 0.0049 | 0.0049 | 0.0026 | 0.0030 | weak |
| 2.430 | V1 (I p 53%, Ag d 22% and Au d 20%) | C3 (In s 49% and I p 41%) | 0.0091, 0.0192, 0.0079 | 0.0058 | 0.0123 | 0.0050 | weak |
| 2.433 | V2 (I p 56%, Ag d 26% and Au d 15%) | C2 (In s 49% and I p 40%) | 0.0932, 0.0060, 0.0804 | 0.0595 | 0.0039 | 0.0513 | allowed |
| 2.533 | V2 (I p 56%, Ag d 26% and Au d 15%) | C3 (In s 49% and I p 41%) | 0.0000, 0.0028, 0.0016 | 0.0000 | 0.0019 | 0.0010 | weak |
| 2.575 | V1 (I p 53%, Ag d 22% and Au d 20%) | C4 (In s 49% and I p 43%) | 0.0135, 0.0083, 0.0042 | 0.0091 | 0.0056 | 0.0029 | weak |
| 2.624 | V3 (I p 60%, Au d 23% and Ag d 14%) | C1 (In s 51% and I p 39%) | 0.0207, 0.0058, 0.0453 | 0.0143 | 0.0040 | 0.0312 | weak |
| 2.678 | V2 (I p 56%, Ag d 26% and Au d 15%) | C4 (In s 49% and I p 43%) | 0.0036, 0.0019, 0.0003 | 0.0025 | 0.0013 | 0.0002 | weak |
| 2.686 | V4 (I p 59%, Au d 23% and Ag d 14%) | C1 (In s 51% and I p 39%) | 0.0426, 0.0057, 0.0564 | 0.0301 | 0.0040 | 0.0398 | weak |
| 2.711 | V3 (I p 60%, Au d 23% and Ag d 14%) | C2 (In s 49% and I p 40%) | 0.0014, 0.0016, 0.0222 | 0.0010 | 0.0012 | 0.0158 | weak |
| 2.731 | V5 (I p 66% and Au d 29%) | C1 (In s 51% and I p 39%) | 0.0005, 0.0002, 0.0009 | 0.0003 | 0.0001 | 0.0007 | forbidden |

At Γ:

| ΔE (eV) | From | To | r² along x, y, z (Å²) | f along x | f along y | f along z | Kind |
| --- | --- | --- | --- | --- | --- | --- | --- |
| 2.388 | V1 (I p 62%, Ag d 23% and Au d 13%) | C1 (In s 45%, I p 37% and I s 11%) | 0.2506, 0.1115, 0.1735 | 0.1571 | 0.0699 | 0.1088 | allowed |
| 2.484 | V2 (I p 70% and Ag d 24%) | C1 (In s 45%, I p 37% and I s 11%) | 0.0569, 0.1491, 0.4057 | 0.0371 | 0.0972 | 0.2645 | allowed |
| 2.513 | V3 (I p 64%, Ag d 21% and Au d 12%) | C1 (In s 45%, I p 37% and I s 11%) | 0.2328, 0.0049, 0.0792 | 0.1536 | 0.0033 | 0.0522 | allowed |
| 2.525 | V4 (I p 50%, Ag d 26% and Au d 21%) | C1 (In s 45%, I p 37% and I s 11%) | 0.0246, 0.0006, 0.0001 | 0.0163 | 0.0004 | 0.0001 | weak |
| 2.540 | V1 (I p 62%, Ag d 23% and Au d 13%) | C2 (In s 46% and I p 41%) | 0.0001, 0.0072, 0.0452 | 0.0001 | 0.0048 | 0.0301 | weak |
| 2.571 | V5 (I p 74% and Ag d 20%) | C1 (In s 45%, I p 37% and I s 11%) | 0.5605, 0.0061, 0.0007 | 0.3782 | 0.0041 | 0.0005 | allowed |
| 2.624 | V6 (I p 69%, Ag d 17% and Au d 11%) | C1 (In s 45%, I p 37% and I s 11%) | 0.3470, 0.1178, 0.0064 | 0.2390 | 0.0811 | 0.0044 | allowed |
| 2.636 | V2 (I p 70% and Ag d 24%) | C2 (In s 46% and I p 41%) | 0.0183, 0.2491, 0.0790 | 0.0126 | 0.1723 | 0.0547 | allowed |
| 2.661 | V1 (I p 62%, Ag d 23% and Au d 13%) | C3 (In s 45% and I p 41%) | 0.0319, 0.0006, 0.0273 | 0.0223 | 0.0004 | 0.0191 | weak |
| 2.665 | V3 (I p 64%, Ag d 21% and Au d 12%) | C2 (In s 46% and I p 41%) | 0.0805, 0.0772, 0.0219 | 0.0563 | 0.0540 | 0.0153 | allowed |
| 2.677 | V4 (I p 50%, Ag d 26% and Au d 21%) | C2 (In s 46% and I p 41%) | 0.0050, 0.0254, 0.0100 | 0.0035 | 0.0178 | 0.0070 | weak |
| 2.679 | V7 (I p 50%, Au d 32% and Ag d 11%) | C1 (In s 45%, I p 37% and I s 11%) | 0.0505, 0.0576, 0.1263 | 0.0355 | 0.0405 | 0.0888 | allowed |

The lowest transition, at (0.5, 0, 0), goes from I p 53%, Ag d 22% and Au d 20% to In s 51% and I p 39%. It is weak, with f = 0.045 along z. The lowest allowed one at the points listed lies 0.145 eV higher, at Γ.

#### The spectrum

These are rows of VASP's imaginary part, every 0.1 eV and then every 0.5, on the 5×4×1 mesh, from just under the gap, before any shift.

```
  frequency dependent IMAGINARY DIELECTRIC FUNCTION (independent particle, no local field effects) density-density
     E(ev)      X         Y         Z
    2.000000    0.000001    0.000000    0.000001
    2.100000    0.000147    0.000062    0.000259
    2.200000    0.006995    0.003818    0.008476
    2.300000    0.077587    0.053851    0.066979
    2.400000    0.260448    0.207512    0.261230
    2.500000    0.557843    0.385245    0.611645
    2.600000    0.970828    0.577547    0.896401
    2.700000    1.191607    0.635604    0.994337
    2.800000    1.163479    0.696933    0.930249
    2.900000    1.461080    1.079386    1.154212
    3.000000    1.591611    1.370712    1.535541
    3.100000    1.548055    1.506751    1.713083
    3.200000    1.707198    1.667817    1.648862
    3.300000    1.628496    1.650831    1.800039
    3.400000    1.350191    1.767412    2.122783
    3.500000    1.415724    2.020447    2.310464
    3.600000    1.696578    2.174579    2.189223
    3.700000    1.758468    2.336107    1.962452
    3.800000    1.915783    2.749444    2.215086
    3.900000    2.611951    3.111966    2.660010
    4.000000    3.590927    3.200700    3.183237
    4.100000    3.815157    3.126101    3.336428
    4.200000    3.683032    3.158745    3.509882
    4.300000    3.417494    3.246398    3.654745
    4.400000    3.406945    3.402720    3.783852
    4.500000    3.630036    3.497669    3.996835
    4.600000    4.123787    3.632134    3.945483
    4.700000    4.525499    3.782203    3.818083
    4.800000    4.711349    3.948044    4.121602
    4.900000    5.262964    4.444873    4.526006
    5.000000    5.975653    5.420127    4.923582
    5.100000    5.977623    6.150464    5.265979
    5.200000    5.787799    6.653338    5.656637
    5.300000    5.809983    6.824131    6.214190
    5.400000    5.809692    6.984160    6.144720
    5.500000    6.065729    7.013303    5.946023
    5.600000    6.451402    6.911800    5.871633
    5.700000    6.313215    6.872113    5.616913
    5.800000    6.035638    6.720455    5.603196
    5.900000    5.800805    6.714563    5.902020
    6.000000    5.621031    6.875591    6.051035
    6.100000    5.645617    6.802741    5.507113
    6.200000    5.500980    6.258333    4.990992
    6.300000    5.400110    5.893564    4.863131
    6.400000    5.152962    5.418633    4.743402
    6.500000    4.948534    5.186528    4.600086
    6.600000    5.004769    5.283706    4.813766
    6.700000    5.123400    5.337501    5.163031
    6.800000    5.030388    5.264005    5.220366
    6.900000    4.927649    5.286384    5.160039
    7.000000    4.888468    5.498883    5.363420
    7.100000    4.921969    5.298902    5.617117
    7.200000    4.985641    4.959656    5.501521
    7.300000    4.840082    4.826543    5.106313
    7.400000    4.848979    4.946588    4.901634
    7.500000    5.032786    5.007971    4.680388
    7.600000    5.190815    4.878604    4.598195
    7.700000    5.299583    4.929030    4.606967
    7.800000    5.236566    5.170915    4.812246
    7.900000    5.068090    5.122069    5.004315
    8.000000    4.997666    4.890141    4.952801
    8.100000    4.938299    4.733959    4.872633
    8.200000    5.078202    4.824328    4.816171
    8.300000    5.008421    4.846651    4.693276
    8.400000    4.850560    4.728361    4.633397
    8.500000    4.674561    4.491760    4.485662
    8.600000    4.392386    4.345619    4.224475
    8.700000    4.281053    4.137311    4.065746
    8.800000    4.139847    3.829351    3.983100
    8.900000    3.936839    3.576262    3.948027
    9.000000    3.747174    3.417736    3.794144
    9.100000    3.508923    3.357096    3.605568
    9.200000    3.421323    3.171153    3.413736
    9.300000    3.306111    3.023141    3.272450
    9.400000    3.224743    2.957332    3.175809
    9.500000    3.053276    2.846998    3.150402
    9.600000    2.892759    2.811044    3.098742
    9.700000    2.793017    2.861370    3.019245
    9.800000    2.835068    2.854694    3.018358
    9.900000    2.833570    2.816128    3.058635
   10.000000    2.719660    2.803851    3.019971
   10.100000    2.708511    2.754496    2.928291
   10.200000    2.670406    2.639865    2.824854
   10.300000    2.535342    2.533826    2.719841
   10.400000    2.391362    2.453769    2.592658
   10.500000    2.283866    2.341549    2.446285
   10.600000    2.161696    2.181206    2.290946
   10.700000    2.071158    2.113236    2.215340
   10.800000    1.999382    2.059235    2.127004
   10.900000    1.941946    1.950266    2.018798
   11.000000    1.864722    1.860094    1.959289
   11.100000    1.819776    1.796521    1.900891
   11.200000    1.787578    1.754637    1.835813
   11.300000    1.761244    1.716196    1.777885
   11.400000    1.718091    1.637929    1.725963
   11.500000    1.663580    1.578505    1.665244
   11.600000    1.620296    1.540345    1.564600
   11.700000    1.540318    1.495879    1.503224
   11.800000    1.494940    1.473682    1.501971
   11.900000    1.481210    1.430005    1.470053
   12.000000    1.451942    1.404040    1.414441
   12.100000    1.400361    1.352016    1.378115
   12.200000    1.351311    1.291059    1.343823
   12.500000    1.225194    1.215104    1.210073
   13.000000    1.097512    1.062824    1.117641
   13.500000    0.992475    0.999875    1.018454
   14.000000    0.919594    0.905690    0.885222
   14.500000    0.932847    0.951931    0.965608
   15.000000    0.762104    0.766269    0.795890
   15.500000    0.722801    0.714850    0.727751
   16.000000    0.667078    0.640879    0.642828
   16.500000    0.582762    0.562019    0.548664
   17.000000    0.518298    0.497011    0.519023
   17.500000    0.483949    0.446607    0.468170
   18.000000    0.423523    0.399646    0.405236
   18.500000    0.387685    0.379051    0.385401
   19.000000    0.360725    0.348314    0.359957
   19.500000    0.402292    0.374173    0.388245
   20.000000    0.382728    0.380194    0.439902
   20.500000    0.319931    0.314099    0.329057
   21.000000    0.292714    0.280197    0.289565
   21.500000    0.298241    0.275827    0.285100
   22.000000    0.284041    0.278636    0.280257
   22.500000    0.261586    0.254968    0.263755
   23.000000    0.244178    0.244092    0.248792
```

Every transition under 30 eV was moved up by the 0.608 eV that brings the gap to HSE06's, with its dipole kept, and ε₁ was found again. That takes the mean static permittivity from 4.77 to 4.42, with principal values from 4.23 to 4.63.

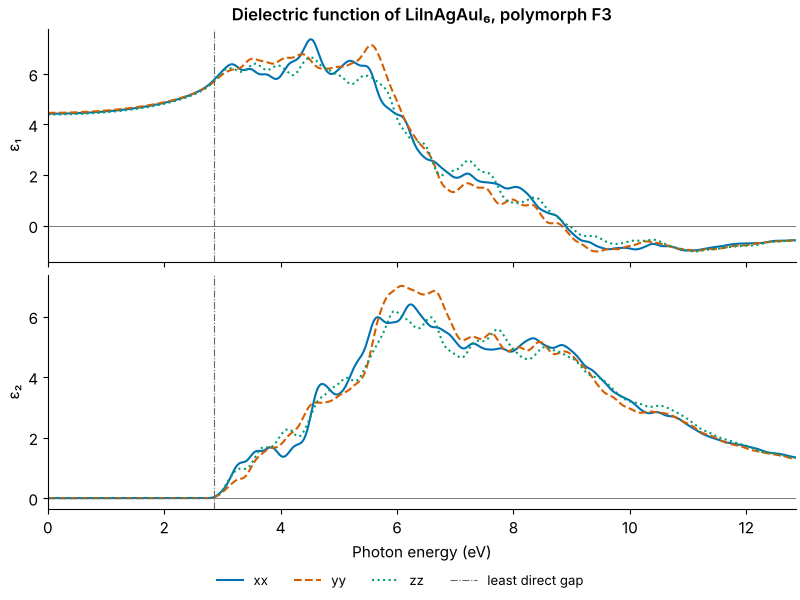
The real (top) and imaginary (bottom) diagonal parts of the dielectric tensor from independent transitions in r²SCAN+rVV10, moved up by 0.61 eV to HSE06's gap, smoothed by 0.05 eV.

The table gives the tensor that results, in the axes above, each value as a mean over 0.02 eV. The complex index is n + ik = √ε, the absorption coefficient is α = 4πk/λ, and the reflectance face on is |(√ε − 1)/(√ε + 1)|². In the table n, k and α are those of the mean of the tensor's diagonal, and R is the mean over its three principal polarisations.

| Energy (eV) | ε₁ xx | ε₁ yy | ε₁ zz | ε₁ xy | ε₁ xz | ε₁ yz | ε₂ xx | ε₂ yy | ε₂ zz | ε₂ xy | ε₂ xz | ε₂ yz | n | k | α (1/µm) | R (%) |
| --- | --- | --- | --- | --- | --- | --- | --- | --- | --- | --- | --- | --- | --- | --- | --- | --- |
| 0.0 | 4.42 | 4.46 | 4.39 | 0.02 | 0.03 | 0.19 | 0.00 | 0.00 | 0.00 | 0.00 | 0.00 | 0.00 | 2.103 | 0.000 | 0.00 | 12.6 |
| 0.5 | 4.45 | 4.48 | 4.41 | 0.02 | 0.03 | 0.19 | 0.00 | 0.00 | 0.00 | 0.00 | 0.00 | 0.00 | 2.109 | 0.000 | 0.00 | 12.7 |
| 1.0 | 4.52 | 4.55 | 4.48 | 0.02 | 0.03 | 0.20 | 0.00 | 0.00 | 0.00 | 0.00 | 0.00 | 0.00 | 2.125 | 0.000 | 0.00 | 13.0 |
| 1.5 | 4.64 | 4.68 | 4.61 | 0.03 | 0.04 | 0.21 | 0.00 | 0.00 | 0.00 | 0.00 | 0.00 | 0.00 | 2.155 | 0.000 | 0.00 | 13.4 |
| 1.9 | 4.80 | 4.83 | 4.77 | 0.03 | 0.04 | 0.22 | 0.00 | 0.00 | 0.00 | 0.00 | 0.00 | 0.00 | 2.191 | 0.000 | 0.00 | 13.9 |
| 2.0 | 4.85 | 4.88 | 4.82 | 0.03 | 0.04 | 0.22 | 0.00 | 0.00 | 0.00 | 0.00 | 0.00 | 0.00 | 2.202 | 0.000 | 0.00 | 14.1 |
| 2.1 | 4.91 | 4.93 | 4.87 | 0.03 | 0.04 | 0.23 | 0.00 | 0.00 | 0.00 | 0.00 | 0.00 | 0.00 | 2.215 | 0.000 | 0.00 | 14.3 |
| 2.2 | 4.97 | 4.99 | 4.93 | 0.03 | 0.05 | 0.23 | 0.00 | 0.00 | 0.00 | 0.00 | 0.00 | 0.00 | 2.229 | 0.000 | 0.00 | 14.5 |
| 2.3 | 5.04 | 5.06 | 5.00 | 0.03 | 0.05 | 0.23 | 0.00 | 0.00 | 0.00 | 0.00 | 0.00 | 0.00 | 2.244 | 0.000 | 0.00 | 14.7 |
| 2.4 | 5.12 | 5.13 | 5.08 | 0.04 | 0.05 | 0.24 | 0.00 | 0.00 | 0.00 | 0.00 | 0.00 | 0.00 | 2.261 | 0.000 | 0.00 | 14.9 |
| 2.5 | 5.21 | 5.22 | 5.17 | 0.04 | 0.05 | 0.24 | 0.00 | 0.00 | 0.00 | 0.00 | 0.00 | 0.00 | 2.281 | 0.000 | 0.00 | 15.2 |
| 2.6 | 5.32 | 5.32 | 5.28 | 0.04 | 0.06 | 0.24 | 0.00 | 0.00 | 0.00 | 0.00 | 0.00 | 0.00 | 2.303 | 0.000 | 0.00 | 15.6 |
| 2.7 | 5.45 | 5.43 | 5.41 | 0.05 | 0.06 | 0.24 | 0.00 | 0.00 | 0.00 | 0.00 | 0.00 | 0.00 | 2.331 | 0.000 | 0.00 | 16.0 |
| 2.8 | 5.63 | 5.58 | 5.58 | 0.07 | 0.06 | 0.23 | 0.00 | 0.00 | 0.00 | 0.00 | 0.00 | 0.00 | 2.366 | 0.000 | 0.00 | 16.5 |
| 2.9 | 5.87 | 5.79 | 5.82 | 0.09 | 0.06 | 0.21 | 0.07 | 0.05 | 0.06 | 0.03 | -0.03 | -0.03 | 2.414 | 0.012 | 0.36 | 17.1 |
| 3.0 | 6.12 | 5.99 | 6.09 | 0.05 | 0.13 | 0.22 | 0.24 | 0.19 | 0.24 | 0.08 | -0.04 | -0.10 | 2.463 | 0.045 | 1.37 | 17.9 |
| 3.1 | 6.35 | 6.12 | 6.24 | 0.02 | 0.16 | 0.33 | 0.51 | 0.37 | 0.58 | 0.04 | 0.05 | -0.16 | 2.499 | 0.098 | 3.07 | 18.4 |
| 3.2 | 6.40 | 6.19 | 6.20 | 0.05 | 0.12 | 0.42 | 0.95 | 0.56 | 0.87 | 0.06 | 0.07 | -0.07 | 2.508 | 0.158 | 5.12 | 18.6 |
| 3.3 | 6.18 | 6.20 | 6.07 | -0.04 | 0.10 | 0.37 | 1.20 | 0.64 | 1.00 | 0.08 | 0.08 | -0.02 | 2.487 | 0.190 | 6.35 | 18.4 |
| 3.4 | 6.15 | 6.44 | 6.13 | -0.04 | 0.12 | 0.39 | 1.17 | 0.69 | 0.94 | -0.04 | 0.08 | -0.06 | 2.505 | 0.186 | 6.41 | 18.7 |
| 3.5 | 6.22 | 6.64 | 6.38 | 0.05 | 0.10 | 0.40 | 1.44 | 1.05 | 1.12 | -0.04 | 0.20 | -0.02 | 2.544 | 0.236 | 8.38 | 19.3 |
| 3.6 | 6.00 | 6.55 | 6.42 | 0.05 | -0.09 | 0.38 | 1.59 | 1.35 | 1.51 | -0.01 | 0.18 | -0.14 | 2.531 | 0.292 | 10.67 | 19.4 |
| 3.7 | 5.99 | 6.50 | 6.19 | 0.08 | -0.07 | 0.59 | 1.54 | 1.49 | 1.72 | -0.04 | -0.03 | -0.17 | 2.515 | 0.315 | 11.80 | 19.2 |
| 3.8 | 5.96 | 6.44 | 6.14 | 0.17 | 0.09 | 0.69 | 1.70 | 1.67 | 1.65 | 0.04 | -0.04 | -0.02 | 2.508 | 0.333 | 12.83 | 19.2 |
| 3.9 | 5.77 | 6.39 | 6.32 | 0.12 | 0.12 | 0.69 | 1.65 | 1.66 | 1.76 | 0.08 | 0.07 | 0.04 | 2.505 | 0.337 | 13.32 | 19.1 |
| 4.0 | 5.88 | 6.57 | 6.33 | 0.18 | 0.07 | 0.77 | 1.36 | 1.74 | 2.09 | 0.16 | 0.12 | 0.06 | 2.525 | 0.343 | 13.89 | 19.4 |
| 4.1 | 6.30 | 6.65 | 6.14 | 0.02 | -0.02 | 0.89 | 1.39 | 2.00 | 2.30 | 0.30 | 0.10 | 0.22 | 2.550 | 0.372 | 15.44 | 19.9 |
| 4.2 | 6.50 | 6.62 | 5.89 | -0.11 | -0.03 | 0.87 | 1.68 | 2.17 | 2.23 | 0.21 | -0.01 | 0.40 | 2.549 | 0.398 | 16.93 | 20.0 |
| 4.3 | 6.57 | 6.74 | 6.10 | -0.14 | 0.08 | 0.80 | 1.77 | 2.33 | 1.97 | 0.15 | -0.09 | 0.53 | 2.574 | 0.393 | 17.14 | 20.3 |
| 4.4 | 6.98 | 6.81 | 6.51 | -0.17 | 0.24 | 0.74 | 1.88 | 2.72 | 2.19 | 0.09 | -0.03 | 0.63 | 2.636 | 0.429 | 19.14 | 21.3 |
| 4.5 | 7.45 | 6.58 | 6.66 | -0.19 | 0.31 | 0.66 | 2.53 | 3.09 | 2.62 | 0.02 | 0.12 | 0.74 | 2.677 | 0.513 | 23.40 | 22.3 |
| 4.6 | 7.19 | 6.30 | 6.60 | -0.17 | 0.26 | 0.49 | 3.51 | 3.17 | 3.13 | -0.05 | 0.34 | 0.86 | 2.660 | 0.615 | 28.67 | 22.7 |
| 4.7 | 6.47 | 6.20 | 6.27 | -0.10 | 0.04 | 0.35 | 3.82 | 3.14 | 3.34 | -0.10 | 0.36 | 0.76 | 2.598 | 0.661 | 31.47 | 22.3 |
| 4.8 | 6.05 | 6.19 | 6.23 | -0.08 | 0.00 | 0.38 | 3.69 | 3.17 | 3.49 | -0.07 | 0.31 | 0.77 | 2.571 | 0.671 | 32.65 | 22.1 |
| 4.9 | 5.97 | 6.25 | 6.03 | -0.09 | -0.11 | 0.28 | 3.45 | 3.23 | 3.66 | -0.09 | 0.33 | 0.88 | 2.557 | 0.674 | 33.50 | 22.0 |
| 5.0 | 6.19 | 6.29 | 5.96 | -0.10 | -0.18 | 0.10 | 3.41 | 3.39 | 3.77 | -0.18 | 0.20 | 0.87 | 2.573 | 0.685 | 34.73 | 22.3 |
| 5.1 | 6.42 | 6.28 | 5.80 | 0.04 | -0.14 | -0.04 | 3.61 | 3.49 | 3.99 | -0.27 | 0.13 | 0.75 | 2.584 | 0.715 | 36.96 | 22.7 |
| 5.2 | 6.56 | 6.41 | 5.55 | 0.23 | -0.11 | -0.04 | 4.06 | 3.61 | 3.95 | -0.22 | 0.07 | 0.62 | 2.594 | 0.746 | 39.34 | 23.0 |
| 5.3 | 6.40 | 6.47 | 5.69 | 0.33 | 0.05 | -0.03 | 4.48 | 3.79 | 3.82 | 0.04 | 0.03 | 0.52 | 2.605 | 0.773 | 41.53 | 23.4 |
| 5.4 | 6.30 | 6.71 | 5.94 | 0.13 | 0.15 | 0.10 | 4.71 | 3.93 | 4.10 | 0.20 | 0.33 | 0.46 | 2.639 | 0.805 | 44.04 | 24.0 |
| 5.5 | 6.35 | 7.10 | 5.93 | -0.01 | -0.18 | 0.18 | 5.23 | 4.41 | 4.51 | 0.18 | 0.50 | 0.57 | 2.689 | 0.877 | 48.89 | 25.2 |
| 5.6 | 5.81 | 7.16 | 5.81 | -0.16 | -0.43 | 0.13 | 5.94 | 5.35 | 4.88 | 0.07 | 0.29 | 0.65 | 2.695 | 1.000 | 56.77 | 26.5 |
| 5.7 | 5.03 | 6.67 | 5.62 | -0.12 | -0.40 | 0.11 | 5.99 | 6.10 | 5.23 | -0.14 | 0.08 | 0.61 | 2.639 | 1.094 | 63.19 | 26.9 |
| 5.8 | 4.71 | 6.07 | 5.45 | 0.07 | -0.36 | 0.21 | 5.77 | 6.60 | 5.59 | -0.14 | 0.03 | 0.72 | 2.596 | 1.153 | 67.79 | 27.2 |
| 5.9 | 4.56 | 5.40 | 4.97 | -0.01 | -0.38 | 0.13 | 5.80 | 6.79 | 6.17 | -0.07 | -0.09 | 0.90 | 2.547 | 1.228 | 73.43 | 27.6 |
| 6.0 | 4.37 | 4.95 | 4.18 | 0.07 | -0.27 | -0.10 | 5.80 | 6.95 | 6.17 | -0.29 | -0.24 | 1.08 | 2.475 | 1.275 | 77.54 | 27.6 |
| 6.1 | 4.35 | 4.33 | 3.83 | 0.36 | -0.06 | -0.47 | 6.03 | 7.03 | 5.96 | -0.21 | -0.24 | 0.94 | 2.425 | 1.307 | 80.83 | 27.8 |
| 6.2 | 3.86 | 3.88 | 3.50 | 0.46 | -0.02 | -0.55 | 6.44 | 6.92 | 5.89 | 0.03 | -0.13 | 0.67 | 2.364 | 1.357 | 85.27 | 28.2 |
| 6.3 | 3.18 | 3.52 | 3.28 | 0.38 | 0.04 | -0.51 | 6.34 | 6.87 | 5.64 | 0.27 | -0.15 | 0.48 | 2.284 | 1.375 | 87.81 | 27.9 |
| 6.4 | 2.85 | 3.21 | 3.32 | 0.23 | 0.18 | -0.37 | 6.05 | 6.73 | 5.59 | 0.36 | -0.04 | 0.30 | 2.236 | 1.369 | 88.81 | 27.6 |
| 6.5 | 2.62 | 2.98 | 3.19 | 0.07 | 0.16 | -0.14 | 5.82 | 6.72 | 5.87 | 0.46 | 0.21 | 0.40 | 2.205 | 1.391 | 91.67 | 27.7 |
| 6.6 | 2.59 | 2.68 | 2.60 | -0.17 | -0.07 | -0.19 | 5.62 | 6.83 | 6.05 | 0.38 | 0.31 | 0.52 | 2.159 | 1.428 | 95.54 | 28.0 |
| 6.7 | 2.42 | 2.01 | 1.98 | -0.23 | -0.19 | -0.13 | 5.66 | 6.84 | 5.59 | 0.20 | 0.23 | 0.63 | 2.066 | 1.460 | 99.14 | 28.2 |
| 6.8 | 2.22 | 1.53 | 2.01 | -0.19 | -0.26 | -0.41 | 5.52 | 6.32 | 5.03 | 0.08 | 0.22 | 0.80 | 1.983 | 1.419 | 97.80 | 27.2 |
| 6.9 | 2.03 | 1.37 | 2.14 | -0.13 | -0.39 | -0.61 | 5.43 | 5.93 | 4.87 | 0.08 | 0.15 | 0.62 | 1.945 | 1.391 | 97.26 | 26.8 |
| 7.0 | 1.87 | 1.30 | 2.18 | -0.22 | -0.50 | -0.68 | 5.18 | 5.46 | 4.75 | 0.06 | 0.02 | 0.48 | 1.899 | 1.351 | 95.84 | 26.1 |
| 7.1 | 1.92 | 1.55 | 2.32 | -0.24 | -0.49 | -0.69 | 4.94 | 5.18 | 4.60 | -0.10 | -0.20 | 0.28 | 1.898 | 1.293 | 93.07 | 25.0 |
| 7.2 | 2.10 | 1.71 | 2.62 | -0.10 | -0.38 | -0.61 | 4.96 | 5.26 | 4.77 | -0.26 | -0.34 | 0.14 | 1.947 | 1.284 | 93.68 | 24.8 |
| 7.3 | 1.94 | 1.60 | 2.48 | 0.19 | -0.24 | -0.47 | 5.15 | 5.36 | 5.15 | -0.27 | -0.43 | 0.06 | 1.949 | 1.339 | 99.06 | 25.8 |
| 7.4 | 1.75 | 1.48 | 2.20 | 0.34 | -0.09 | -0.35 | 5.03 | 5.27 | 5.22 | 0.03 | -0.40 | 0.11 | 1.908 | 1.355 | 101.60 | 25.9 |
| 7.5 | 1.71 | 1.53 | 2.10 | 0.17 | -0.04 | -0.32 | 4.92 | 5.26 | 5.16 | 0.27 | -0.35 | 0.17 | 1.897 | 1.348 | 102.46 | 25.7 |
| 7.6 | 1.70 | 1.33 | 2.08 | -0.08 | 0.00 | -0.32 | 4.91 | 5.50 | 5.35 | 0.24 | -0.38 | 0.20 | 1.901 | 1.382 | 106.46 | 26.4 |
| 7.7 | 1.67 | 0.90 | 1.72 | -0.10 | 0.13 | -0.35 | 4.91 | 5.33 | 5.60 | 0.06 | -0.38 | 0.21 | 1.858 | 1.421 | 110.93 | 27.1 |
| 7.8 | 1.55 | 0.81 | 1.19 | -0.01 | 0.23 | -0.34 | 4.98 | 4.98 | 5.52 | 0.02 | -0.27 | 0.21 | 1.799 | 1.433 | 113.30 | 27.3 |
| 7.9 | 1.44 | 1.00 | 0.95 | 0.05 | 0.22 | -0.35 | 4.85 | 4.81 | 5.13 | 0.09 | -0.16 | 0.26 | 1.759 | 1.402 | 112.22 | 26.6 |
| 8.0 | 1.53 | 1.05 | 0.89 | -0.01 | 0.19 | -0.45 | 4.84 | 4.94 | 4.93 | 0.15 | -0.11 | 0.29 | 1.760 | 1.392 | 112.90 | 26.4 |
| 8.1 | 1.52 | 0.88 | 0.88 | -0.06 | 0.15 | -0.52 | 5.02 | 5.01 | 4.70 | 0.18 | -0.10 | 0.18 | 1.750 | 1.403 | 115.20 | 26.7 |
| 8.2 | 1.34 | 0.76 | 0.97 | -0.16 | 0.21 | -0.45 | 5.17 | 4.88 | 4.60 | 0.10 | -0.15 | 0.11 | 1.734 | 1.408 | 117.00 | 26.8 |
| 8.3 | 1.12 | 0.87 | 1.08 | -0.09 | 0.30 | -0.43 | 5.29 | 4.90 | 4.59 | 0.04 | -0.01 | 0.17 | 1.739 | 1.415 | 119.06 | 26.9 |
| 8.4 | 0.76 | 0.71 | 1.14 | -0.12 | 0.17 | -0.52 | 5.26 | 5.16 | 4.79 | 0.07 | 0.10 | 0.18 | 1.734 | 1.462 | 124.50 | 28.0 |
| 8.5 | 0.59 | 0.32 | 0.90 | -0.13 | 0.12 | -0.60 | 5.08 | 5.15 | 5.01 | -0.02 | 0.05 | 0.09 | 1.691 | 1.502 | 129.39 | 29.0 |
| 8.6 | 0.48 | 0.07 | 0.59 | -0.06 | 0.11 | -0.62 | 5.00 | 4.91 | 4.96 | -0.05 | 0.05 | -0.04 | 1.635 | 1.516 | 132.12 | 29.5 |
| 8.7 | 0.45 | 0.12 | 0.43 | 0.03 | 0.13 | -0.52 | 4.94 | 4.72 | 4.87 | -0.01 | 0.05 | -0.16 | 1.611 | 1.504 | 132.61 | 29.3 |
| 8.8 | 0.28 | 0.07 | 0.24 | -0.03 | 0.13 | -0.41 | 5.08 | 4.82 | 4.84 | 0.10 | 0.12 | -0.16 | 1.599 | 1.536 | 137.00 | 30.0 |
| 8.9 | -0.05 | -0.18 | 0.06 | -0.11 | 0.08 | -0.38 | 5.02 | 4.86 | 4.70 | 0.01 | 0.17 | -0.13 | 1.550 | 1.568 | 141.46 | 30.9 |
| 9.0 | -0.28 | -0.47 | -0.07 | -0.01 | -0.04 | -0.37 | 4.86 | 4.74 | 4.63 | 0.01 | 0.17 | -0.12 | 1.496 | 1.586 | 144.65 | 31.7 |
| 9.1 | -0.49 | -0.66 | -0.31 | -0.07 | -0.07 | -0.38 | 4.69 | 4.50 | 4.51 | 0.06 | 0.11 | -0.12 | 1.433 | 1.593 | 146.96 | 32.3 |
| 9.2 | -0.63 | -0.76 | -0.42 | -0.07 | -0.12 | -0.40 | 4.41 | 4.36 | 4.24 | 0.00 | 0.06 | -0.17 | 1.374 | 1.578 | 147.13 | 32.5 |
| 9.3 | -0.62 | -0.96 | -0.41 | -0.04 | -0.09 | -0.33 | 4.29 | 4.16 | 4.07 | 0.04 | -0.05 | -0.23 | 1.334 | 1.564 | 147.40 | 32.6 |
| 9.4 | -0.80 | -1.03 | -0.41 | -0.11 | 0.01 | -0.27 | 4.16 | 3.85 | 3.99 | 0.05 | -0.03 | -0.21 | 1.290 | 1.552 | 147.86 | 32.8 |
| 9.5 | -0.86 | -1.02 | -0.52 | -0.13 | -0.03 | -0.26 | 3.95 | 3.60 | 3.97 | -0.03 | 0.04 | -0.20 | 1.250 | 1.537 | 147.96 | 32.9 |
| 9.6 | -0.95 | -0.92 | -0.66 | -0.04 | -0.10 | -0.23 | 3.76 | 3.42 | 3.81 | -0.05 | -0.02 | -0.20 | 1.208 | 1.517 | 147.61 | 32.9 |
| 9.7 | -0.92 | -0.91 | -0.73 | -0.03 | -0.05 | -0.21 | 3.53 | 3.37 | 3.62 | 0.02 | -0.11 | -0.19 | 1.174 | 1.493 | 146.79 | 32.6 |
| 9.8 | -0.88 | -0.95 | -0.73 | -0.10 | 0.05 | -0.22 | 3.42 | 3.19 | 3.42 | 0.02 | -0.13 | -0.17 | 1.140 | 1.467 | 145.76 | 32.4 |
| 9.9 | -0.88 | -0.86 | -0.68 | -0.10 | 0.14 | -0.25 | 3.31 | 3.03 | 3.28 | -0.02 | -0.07 | -0.20 | 1.118 | 1.433 | 143.83 | 31.8 |
| 10.0 | -0.90 | -0.81 | -0.62 | -0.08 | 0.12 | -0.20 | 3.24 | 2.97 | 3.18 | -0.06 | 0.04 | -0.25 | 1.107 | 1.414 | 143.35 | 31.5 |
| 10.1 | -0.96 | -0.76 | -0.58 | -0.06 | 0.06 | -0.15 | 3.07 | 2.85 | 3.16 | -0.04 | 0.07 | -0.25 | 1.085 | 1.395 | 142.83 | 31.3 |
| 10.2 | -0.90 | -0.65 | -0.61 | -0.09 | 0.03 | -0.09 | 2.90 | 2.81 | 3.10 | -0.06 | 0.06 | -0.24 | 1.073 | 1.368 | 141.42 | 30.6 |
| 10.3 | -0.80 | -0.62 | -0.59 | -0.05 | 0.03 | -0.07 | 2.79 | 2.85 | 3.02 | -0.11 | 0.06 | -0.18 | 1.071 | 1.348 | 140.72 | 30.0 |
| 10.4 | -0.70 | -0.66 | -0.54 | 0.02 | 0.01 | -0.11 | 2.83 | 2.86 | 3.02 | -0.11 | 0.08 | -0.15 | 1.081 | 1.343 | 141.55 | 29.6 |
| 10.5 | -0.79 | -0.70 | -0.61 | 0.08 | -0.04 | -0.12 | 2.85 | 2.82 | 3.06 | -0.03 | 0.08 | -0.18 | 1.071 | 1.359 | 144.64 | 30.3 |
| 10.6 | -0.82 | -0.75 | -0.73 | 0.01 | -0.06 | -0.11 | 2.73 | 2.81 | 3.03 | 0.05 | 0.04 | -0.22 | 1.046 | 1.364 | 146.56 | 30.9 |
| 10.7 | -0.81 | -0.84 | -0.82 | -0.04 | -0.06 | -0.03 | 2.71 | 2.76 | 2.93 | 0.01 | 0.01 | -0.25 | 1.023 | 1.367 | 148.25 | 31.4 |
| 10.8 | -0.90 | -0.90 | -0.88 | -0.04 | -0.05 | 0.03 | 2.67 | 2.65 | 2.83 | 0.00 | -0.01 | -0.16 | 0.992 | 1.371 | 150.05 | 32.2 |
| 10.9 | -0.98 | -0.93 | -0.95 | -0.07 | -0.03 | -0.02 | 2.55 | 2.54 | 2.73 | -0.01 | -0.02 | -0.13 | 0.954 | 1.365 | 150.85 | 32.9 |
| 11.0 | -0.99 | -0.95 | -1.00 | -0.08 | -0.03 | -0.02 | 2.41 | 2.46 | 2.60 | -0.07 | -0.02 | -0.15 | 0.921 | 1.351 | 150.67 | 33.3 |
| 11.1 | -0.99 | -1.01 | -1.03 | -0.02 | -0.02 | 0.01 | 2.29 | 2.35 | 2.46 | -0.09 | -0.03 | -0.15 | 0.885 | 1.339 | 150.63 | 33.8 |
| 11.2 | -0.96 | -0.99 | -1.01 | 0.01 | 0.00 | 0.04 | 2.17 | 2.19 | 2.30 | -0.07 | -0.02 | -0.12 | 0.849 | 1.307 | 148.39 | 33.8 |
| 11.3 | -0.91 | -0.93 | -0.95 | 0.02 | -0.01 | 0.03 | 2.08 | 2.12 | 2.22 | -0.07 | -0.02 | -0.08 | 0.837 | 1.277 | 146.25 | 33.1 |
| 11.4 | -0.87 | -0.93 | -0.96 | 0.04 | 0.01 | 0.01 | 2.00 | 2.07 | 2.14 | -0.04 | -0.03 | -0.05 | 0.819 | 1.262 | 145.78 | 33.1 |
| 11.5 | -0.84 | -0.93 | -0.92 | 0.04 | 0.01 | -0.03 | 1.95 | 1.96 | 2.03 | -0.01 | -0.01 | -0.05 | 0.798 | 1.238 | 144.34 | 33.0 |
| 11.6 | -0.81 | -0.89 | -0.87 | 0.02 | 0.00 | -0.04 | 1.87 | 1.87 | 1.96 | 0.01 | -0.02 | -0.08 | 0.783 | 1.213 | 142.59 | 32.7 |
| 11.7 | -0.75 | -0.84 | -0.85 | -0.02 | 0.02 | -0.02 | 1.82 | 1.80 | 1.91 | 0.00 | -0.01 | -0.10 | 0.774 | 1.190 | 141.06 | 32.2 |
| 11.8 | -0.73 | -0.80 | -0.83 | -0.02 | 0.01 | 0.00 | 1.79 | 1.76 | 1.84 | -0.03 | -0.01 | -0.08 | 0.767 | 1.173 | 140.23 | 31.8 |
| 11.9 | -0.71 | -0.79 | -0.81 | 0.00 | 0.01 | 0.00 | 1.76 | 1.72 | 1.78 | -0.03 | 0.00 | -0.08 | 0.758 | 1.159 | 139.76 | 31.7 |
| 12.0 | -0.72 | -0.78 | -0.79 | 0.00 | -0.01 | 0.01 | 1.72 | 1.65 | 1.73 | -0.03 | -0.01 | -0.08 | 0.742 | 1.146 | 139.39 | 31.8 |
| 12.1 | -0.70 | -0.73 | -0.79 | 0.01 | 0.02 | 0.03 | 1.67 | 1.58 | 1.67 | -0.03 | -0.02 | -0.07 | 0.728 | 1.127 | 138.25 | 31.6 |
| 12.2 | -0.70 | -0.70 | -0.77 | 0.02 | 0.03 | 0.02 | 1.63 | 1.54 | 1.57 | -0.02 | -0.01 | -0.04 | 0.712 | 1.110 | 137.26 | 31.6 |
| 12.3 | -0.68 | -0.67 | -0.70 | 0.01 | 0.04 | 0.00 | 1.55 | 1.50 | 1.50 | -0.02 | 0.01 | -0.03 | 0.700 | 1.083 | 135.04 | 31.1 |
| 12.4 | -0.63 | -0.65 | -0.64 | 0.02 | 0.02 | 0.00 | 1.50 | 1.47 | 1.50 | -0.03 | 0.03 | -0.03 | 0.701 | 1.064 | 133.67 | 30.4 |
| 12.5 | -0.60 | -0.63 | -0.65 | 0.03 | 0.00 | -0.01 | 1.48 | 1.43 | 1.47 | -0.02 | 0.02 | -0.04 | 0.695 | 1.052 | 133.31 | 30.2 |
| 12.6 | -0.60 | -0.61 | -0.62 | 0.03 | 0.00 | 0.00 | 1.46 | 1.41 | 1.42 | -0.01 | 0.01 | -0.04 | 0.686 | 1.041 | 132.90 | 30.1 |
| 12.7 | -0.60 | -0.61 | -0.60 | 0.04 | -0.01 | 0.02 | 1.41 | 1.36 | 1.38 | 0.00 | 0.01 | -0.03 | 0.673 | 1.027 | 132.18 | 30.1 |
| 12.8 | -0.59 | -0.58 | -0.58 | 0.02 | -0.01 | 0.00 | 1.36 | 1.29 | 1.35 | 0.01 | 0.00 | 0.00 | 0.661 | 1.009 | 130.85 | 30.0 |
| 13.0 | -0.52 | -0.50 | -0.52 | 0.02 | 0.00 | -0.04 | 1.26 | 1.25 | 1.24 | 0.00 | -0.02 | -0.01 | 0.647 | 0.966 | 127.33 | 29.1 |
| 13.5 | -0.42 | -0.41 | -0.40 | 0.01 | 0.02 | -0.02 | 1.15 | 1.08 | 1.17 | 0.01 | 0.04 | -0.04 | 0.629 | 0.898 | 122.89 | 27.3 |
| 14.0 | -0.31 | -0.28 | -0.31 | -0.03 | 0.00 | 0.00 | 1.00 | 1.01 | 1.04 | -0.02 | 0.01 | -0.02 | 0.617 | 0.825 | 117.03 | 25.1 |
| 14.5 | -0.21 | -0.23 | -0.22 | -0.01 | -0.02 | -0.01 | 0.93 | 0.93 | 0.89 | 0.00 | 0.01 | -0.02 | 0.602 | 0.762 | 112.02 | 23.5 |
| 15.0 | -0.15 | -0.12 | -0.13 | 0.02 | -0.02 | -0.01 | 0.94 | 0.94 | 0.96 | -0.01 | 0.00 | 0.00 | 0.642 | 0.739 | 112.43 | 20.8 |
| 15.5 | -0.14 | -0.15 | -0.14 | 0.00 | 0.02 | -0.03 | 0.77 | 0.77 | 0.81 | 0.00 | -0.01 | -0.01 | 0.572 | 0.686 | 107.76 | 22.3 |
| 16.0 | -0.07 | -0.10 | -0.09 | 0.01 | 0.00 | -0.02 | 0.72 | 0.72 | 0.75 | 0.01 | -0.01 | -0.02 | 0.570 | 0.642 | 104.13 | 20.8 |
| 16.5 | -0.02 | -0.07 | -0.07 | -0.01 | -0.01 | -0.03 | 0.67 | 0.66 | 0.66 | 0.00 | 0.00 | 0.00 | 0.554 | 0.600 | 100.31 | 20.2 |
| 17.0 | 0.00 | -0.02 | -0.02 | -0.01 | -0.01 | -0.03 | 0.59 | 0.58 | 0.57 | 0.00 | -0.01 | -0.03 | 0.532 | 0.543 | 93.61 | 19.5 |
| 17.5 | 0.05 | 0.03 | 0.06 | -0.01 | 0.00 | -0.04 | 0.53 | 0.51 | 0.52 | 0.00 | 0.00 | -0.03 | 0.533 | 0.486 | 86.26 | 17.7 |
| 18.0 | 0.11 | 0.09 | 0.08 | 0.00 | 0.00 | -0.01 | 0.50 | 0.47 | 0.49 | -0.01 | 0.00 | -0.03 | 0.540 | 0.446 | 81.37 | 16.0 |
| 18.5 | 0.15 | 0.14 | 0.15 | 0.00 | 0.00 | -0.01 | 0.43 | 0.41 | 0.41 | 0.00 | 0.00 | -0.02 | 0.543 | 0.381 | 71.43 | 14.1 |
| 19.0 | 0.20 | 0.21 | 0.21 | 0.00 | -0.01 | 0.00 | 0.40 | 0.38 | 0.39 | 0.00 | 0.00 | -0.03 | 0.569 | 0.343 | 65.99 | 11.7 |
| 19.5 | 0.26 | 0.25 | 0.26 | -0.01 | 0.00 | 0.00 | 0.36 | 0.36 | 0.36 | 0.00 | 0.00 | -0.02 | 0.592 | 0.304 | 60.05 | 9.8 |
| 20.0 | 0.32 | 0.31 | 0.32 | -0.01 | 0.00 | -0.01 | 0.40 | 0.37 | 0.38 | 0.00 | -0.01 | -0.02 | 0.639 | 0.298 | 60.43 | 7.9 |
| 20.5 | 0.26 | 0.30 | 0.32 | 0.00 | 0.00 | -0.01 | 0.40 | 0.39 | 0.44 | 0.00 | 0.00 | -0.04 | 0.631 | 0.324 | 67.36 | 8.8 |
| 21.0 | 0.27 | 0.27 | 0.27 | 0.00 | 0.00 | 0.00 | 0.33 | 0.35 | 0.34 | 0.00 | 0.00 | -0.01 | 0.595 | 0.285 | 60.69 | 9.4 |
| 21.5 | 0.34 | 0.33 | 0.33 | 0.00 | 0.00 | 0.00 | 0.29 | 0.28 | 0.29 | 0.00 | 0.00 | -0.02 | 0.620 | 0.229 | 49.87 | 7.4 |
| 22.0 | 0.38 | 0.37 | 0.37 | 0.00 | 0.00 | 0.00 | 0.28 | 0.28 | 0.28 | 0.00 | 0.00 | -0.01 | 0.647 | 0.218 | 48.60 | 6.3 |
| 22.5 | 0.37 | 0.38 | 0.38 | 0.00 | 0.00 | 0.01 | 0.28 | 0.28 | 0.28 | -0.01 | 0.00 | -0.01 | 0.651 | 0.217 | 49.41 | 6.1 |
| 23.0 | 0.38 | 0.39 | 0.39 | 0.00 | 0.00 | 0.00 | 0.27 | 0.26 | 0.27 | 0.00 | 0.00 | -0.01 | 0.654 | 0.204 | 47.59 | 5.8 |
| 23.5 | 0.39 | 0.40 | 0.40 | 0.00 | 0.00 | 0.00 | 0.25 | 0.25 | 0.25 | 0.00 | 0.00 | -0.01 | 0.658 | 0.190 | 45.34 | 5.5 |

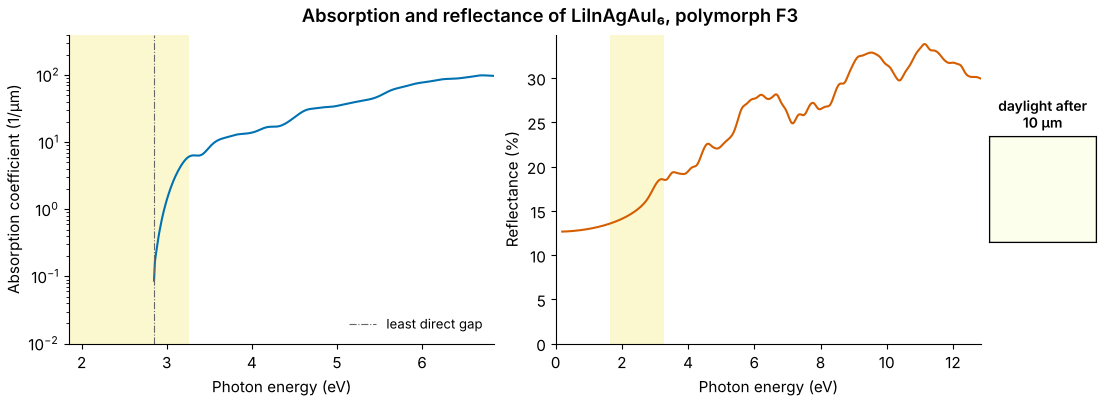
The absorption coefficient of the mean permittivity (left), and the reflectance face on as a mean over polarisations, smoothed by 0.05 eV (middle), moved up by 0.61 eV to HSE06's gap. Yellow marks the visible range. The square is the colour of daylight after 10 µm of the crystal, with no loss to reflection.

Daylight that has passed 10 µm of the crystal has the CIELAB coordinates L* 100, a* -6, b* 10, which is pale yellow-green. With no shift it has L* 79, a* 40, b* 135, which is orange. Daylight and the eye are the CIE's standards, D65 and the observer of 1931.

These are the most prominent peaks of the mean ε₂ between bands below 13 eV, after smoothing by 0.1 eV. The shares are those of the transitions within 0.25 eV of each, by the shells on which they start and end.

| Energy (eV) | ε₂ | Largest shares |
| --- | --- | --- |
| 6.16 | 6.35 | I p → I p 18% and I p → In p 12% |

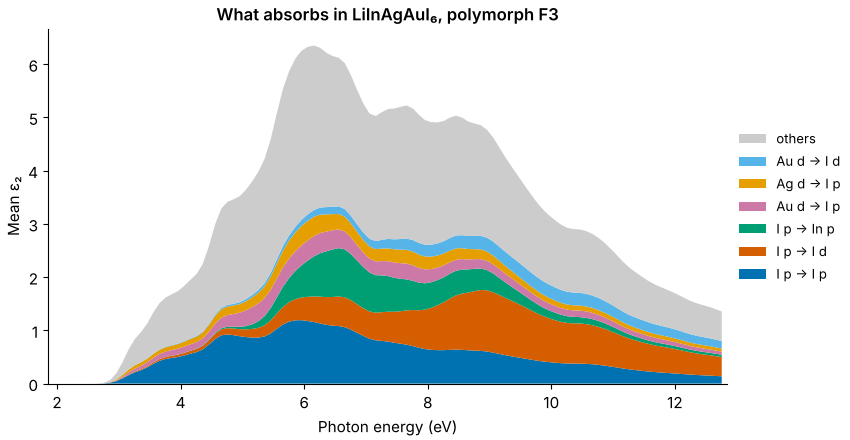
The mean ε₂, moved up by 0.61 eV to HSE06's gap, smoothed by 0.1 eV and split by the shells on which its transitions start and end. The shares are those at the coarser mesh's points, by the states' weights in the atoms' spheres.

#### Energy loss and films

A fast electron loses energy in proportion to −Im(1/ε), which peaks at a plasmon, where ε₁ passes through zero. A peak at which ε₁ stays far from zero comes from transitions between bands, and the main plasmon can lie above the range shown. Local fields, which are left out, move such peaks, and transitions above 30 eV count here only by their static part.

A free-standing film of thickness d passes the share |(1 − r²) e^(iδ) / (1 − r² e^(2iδ))|² of the light, with r = (√ε − 1)/(√ε + 1) and δ = 2π √ε d/λ. The table gives it in %, for the mean permittivity.

| Wavelength (nm) | 50 nm | 200 nm | 1000 nm |
| --- | --- | --- | --- |
| 193 | 0.8 | 0.0 | 0.0 |
| 248 | 12.1 | 0.1 | 0.0 |
| 355 | 42.4 | 13.6 | 0.0 |
| 405 | 47.3 | 33.9 | 6.4 |
| 486 | 53.9 | 90.5 | 54.9 |
| 589 | 60.0 | 56.2 | 56.4 |
| 656 | 63.9 | 63.8 | 64.8 |
| 1064 | 80.6 | 81.0 | 99.9 |
| 1550 | 89.5 | 60.2 | 72.6 |
| 2500 | 95.6 | 66.3 | 68.4 |

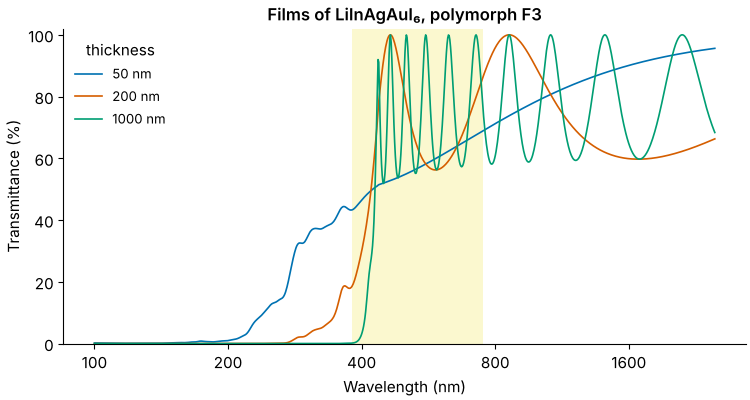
The transmittance of free-standing films of fine grains, with their interference fringes, moved up by 0.61 eV to HSE06's gap. Yellow marks the visible range.

#### Refractive index

Under the gap the principal indices are the roots of the tensor's eigenvalues, and the birefringence is the greatest less the least. The lattice's part, which lowers the index in the infrared, is left out.

| Wavelength (nm) | Least | Middle | Greatest | Mean | Birefringence |
| --- | --- | --- | --- | --- | --- |
| 486 | 2.237 | 2.291 | 2.347 | 2.291 | 0.110 |
| 589 | 2.162 | 2.214 | 2.269 | 2.215 | 0.106 |
| 656 | 2.138 | 2.188 | 2.242 | 2.189 | 0.104 |
| 1064 | 2.085 | 2.132 | 2.183 | 2.133 | 0.098 |
| 1550 | 2.069 | 2.115 | 2.166 | 2.117 | 0.096 |
| 2500 | 2.061 | 2.107 | 2.157 | 2.108 | 0.095 |
| 5000 | 2.058 | 2.103 | 2.152 | 2.104 | 0.095 |

The Abbe number is (n₅₈₉ − 1)/(n₄₈₆ − n₆₅₆) = 1.2150/0.10203 = 12. Infrared phonons and excitons, which are missing, would both lower it.

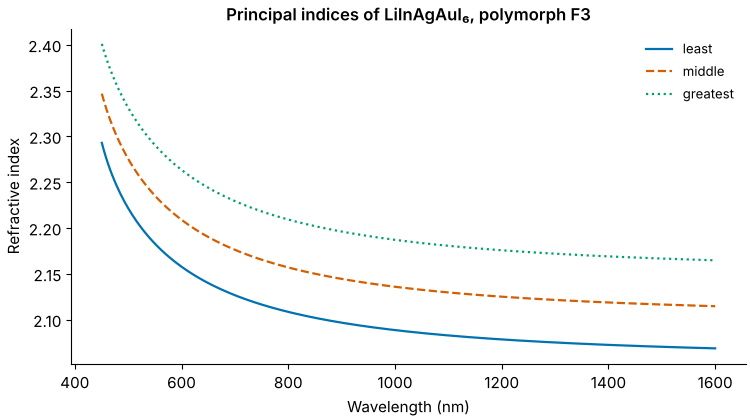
The three principal refractive indices where the crystal doesn't absorb by direct transitions, moved up by 0.61 eV to HSE06's gap. The lattice's part is left out.

Up to 2.14 eV the mean permittivity fits Sellmeier's form n² = 2.5283 + 1.8966 λ²/(λ² − 0.07036), with λ in µm, and misses by 2.6e-04 as a root mean square. From it come the group index, n − λ dn/dλ, and the dispersion of the group velocity, λ³/(2πc²) d²n/dλ². The lattice's part, which turns the dispersion negative in the infrared, is left out.

| Wavelength (nm) | Index | Group index | Dispersion (fs²/mm) |
| --- | --- | --- | --- |
| 589 | 2.215 | 2.489 | 1110 |
| 656 | 2.190 | 2.392 | 867 |
| 1064 | 2.133 | 2.196 | 383 |
| 1550 | 2.117 | 2.145 | 238 |
| 2500 | 2.109 | 2.119 | 139 |

#### Excitons

The gap is indirect, so this is the exciton between the two band edges, and not the one that light makes directly. The band structure's run gave the edges' curvatures along x, y and z, as inverse masses in units of the free electron's: 0.735, 0.619, -0.021 for holes and 1.879, 1.228, 1.596 for electrons. Their means are 0.444 and 1.568, so the reduced mass is μ = 1/(0.444 + 1.568) = 0.497. With the electronic permittivity ε = 4.42, the hydrogen model binds an exciton by 13.606 eV × μ/ε² = 345 meV, at a radius of 0.529 Å × ε/μ = 4.7 Å. That radius is under 8 Å, the least at which the model is trusted here, so the number only says that the exciton is tightly bound.

#### As a solar absorber

A film of thickness d with a mirror behind it absorbs the share 1 − exp(−2αd) of each energy in the standard spectrum AM1.5G (ASTM G173, 1000 W/m²), which gives its short-circuit current J. Its dark current is taken as the emission of a perfect absorber with its gap of 2.7032 eV, without spin–orbit coupling, at 300 K: J₀ = 2πq (kT)³ (x² + 2x + 2) exp(−x)/(h³c²) = 1.18e-39 mA/cm², with q the electron's charge and x the gap over kT. So a weak edge lowers the current, and isn't allowed to raise the open-circuit voltage, V = kT ln(J/J₀ + 1)/q. The efficiency is the greatest power on the diode's curve, J × V × the fill factor, over the sunlight's. All the sunlight above the gap would give 4.0 mA/cm² and 8.8%, which is Shockley and Queisser's limit. Defects, reflection and transport are left out.

| Thickness (nm) | J (mA/cm²) | Share of the light above the gap (%) | V (V) | Fill factor | Efficiency (%) |
| --- | --- | --- | --- | --- | --- |
| 50 | 0.83 | 21 | 2.313 | 0.939 | 1.8 |
| 100 | 1.27 | 32 | 2.323 | 0.939 | 2.8 |
| 200 | 1.71 | 43 | 2.331 | 0.940 | 3.7 |
| 500 | 2.16 | 54 | 2.337 | 0.940 | 4.7 |
| 1000 | 2.40 | 61 | 2.340 | 0.940 | 5.3 |
| 2000 | 2.57 | 65 | 2.342 | 0.940 | 5.7 |
| 5000 | 2.69 | 68 | 2.343 | 0.940 | 5.9 |

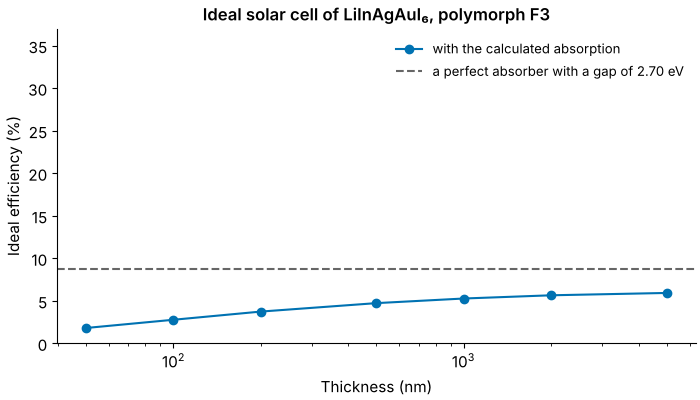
An ideal solar cell's efficiency against the film's thickness, with two passes of the light and a perfect absorber's dark current.

#### Error bars

Each value was found again from the coarser mesh's spectrum, and with the gap raised by its own error bar. Its error bar is the root of the sum of the two changes' squares. That covers the sampling of the Brillouin zone alone, and not along a₃, where both meshes have the same count. The last column has each value with r²SCAN+rVV10's own gap, and so shows how much it hangs on the functional. Neither covers excitons, local fields or the lattice's motion.

|  | Finer mesh | Coarser mesh | Gap raised by its error bar | ± | With no shift |
| --- | --- | --- | --- | --- | --- |
| Mean electronic permittivity after the shift | 4.425 | 4.428 | 4.424 | 0.003 | 4.773 |
| Least principal permittivity | 4.229 | 4.232 | 4.229 | 0.002 | 4.551 |
| Greatest principal permittivity | 4.627 | 4.631 | 4.627 | 0.003 | 5.003 |
| Mean index at 589 nm | 2.2150 | 2.2164 | 2.2148 | 0.0015 | 2.3711 |
| Birefringence at 589 nm without local fields | 0.1061 | 0.1061 | 0.1061 | 0.0000 | 0.1125 |
| Abbe number | 11.9 | 11.8 | 11.9 | 0.1 | – |
| Energy at which absorption first reaches 1 per µm (eV) | 2.970 | 2.962 | 2.971 | 0.008 | 2.384 |
| Absorption 0.5 eV above the least direct gap (1/µm) | 6.33 | 6.28 | 6.33 | 0.05 | 5.11 |
| Absorption 1 eV above the least direct gap (1/µm) | 13.16 | 13.70 | 13.16 | 0.54 | 10.97 |
| Ideal solar efficiency of a 500 nm film (%) | 4.73 | 4.85 | 4.72 | 0.11 | 13.25 |
| Ideal solar efficiency of a 2 µm film (%) | 5.65 | 5.74 | 5.64 | 0.09 | 15.26 |
| Solar limit of a perfect absorber with the same gap (%) | 8.77 | 8.77 | 8.75 | 0.02 | 20.79 |
| Reflectance at 589 nm (%) | 14.28 | 14.30 | 14.28 | 0.02 | 16.54 |

The error bar of HSE06's gaps is the 0.0010 eV between its two meshes, and covers the mesh alone.

#### Limits

The least gap is 0.15 eV under the least direct one, and absorption between the two, which needs a phonon, is left out.

The shift rests on HSE06. Another hybrid can give another gap, which the error bars don't cover.

The exciton's radius is too small for the hydrogen model, so its binding is only a rough size.

Local fields differ between the axes, so they can change the birefringence by far more than its error bar here. A self-consistent response to a field includes them, and this spectrum doesn't.

Gaussians at a few k-points give the absorption just above the edge as separate bumps, and what they spill under the least direct gap is cut from ε₂ but kept in ε₁. So the onset and any thin film's efficiency are rough.



Further known sources of error: the limited number of empty bands.

## Carrier masses of LiInAgAuI6 (F3)

The bands are VASP's, in r²SCAN, with a Hubbard U where the polymorph has one.

The values are those of one ordering, F3-1, which stands for 73% of the polymorph at 300 K. The other orderings are left out, and so is the scattering by disorder.

### The bands

The cell, in Å, is the one relaxed in r²SCAN+rVV10, with 40 atoms. Tensors below are in its Cartesian frame, directions in square brackets are the nearest short multiples of its vectors, within 8°, and k-points are fractions of its reciprocal vectors.

```
    5.9757     0.0106     0.0044
   -2.8951     7.1396     0.0240
   -0.2228    -2.2773    34.8110
```

The density was found in r²SCAN without spin–orbit coupling, in VASP, with plane waves to 500 eV on a 5×4×2 mesh. rVV10, which serves the forces, is left out. The last run stopped on the change in energy, with the density's residual still at 0.053.

VASP printed these iterations, with the energy, its change and the residuals:

```
       N       E                     dE             d eps       ncg     rms          rms(c)
DAV:   1    -0.997924200346E+03   -0.99792E+03   -0.87633E+00 18750   0.393E+01    0.616E+00
DAV:   2    -0.997826498966E+03    0.97701E-01   -0.72697E+00 20970   0.121E+01    0.712E+00
DAV:   3    -0.997695463671E+03    0.13104E+00   -0.80075E-01 20880   0.497E+00    0.696E+00
DAV:   4    -0.997588256249E+03    0.10721E+00   -0.10283E-01 21120   0.260E+00    0.571E+00
DAV:   5    -0.997264765628E+03    0.32349E+00   -0.37323E-01 20805   0.981E+00    0.166E+00
DAV:   6    -0.997332179144E+03   -0.67414E-01   -0.76342E-01 20820   0.203E+00    0.164E+00
DAV:   7    -0.997335274200E+03   -0.30951E-02   -0.47348E-02 20775   0.886E-01    0.181E+00
DAV:   8    -0.997335067580E+03    0.20662E-03   -0.36710E-03 18120   0.298E-01    0.184E+00
DAV:   9    -0.997335032665E+03    0.34915E-04   -0.37089E-04 10470   0.140E-01    0.189E+00
DAV:  10    -0.997332608726E+03    0.24239E-02   -0.38893E-03 20130   0.410E-01    0.141E+00
DAV:  11    -0.997325026442E+03    0.75823E-02   -0.74952E-02 20370   0.204E+00    0.609E+00
DAV:  12    -0.997327573567E+03   -0.25471E-02   -0.40567E-02 20265   0.103E+00    0.401E+00
DAV:  13    -0.997329778721E+03   -0.22052E-02   -0.63584E-03 20625   0.518E-01    0.509E+00
DAV:  14    -0.997333289054E+03   -0.35103E-02   -0.52387E-03 19515   0.333E-01    0.512E+00
DAV:  15    -0.997335397713E+03   -0.21087E-02   -0.17890E-03 18750   0.316E-01    0.470E+00
DAV:  16    -0.997333636337E+03    0.17614E-02   -0.44729E-03 20670   0.469E-01    0.365E+00
DAV:  17    -0.997333474820E+03    0.16152E-03   -0.15130E-03 17730   0.130E-01    0.350E+00
DAV:  18    -0.997333101585E+03    0.37324E-03   -0.40932E-05  8295   0.101E-01    0.339E+00
DAV:  19    -0.997332885459E+03    0.21613E-03   -0.16803E-04  9645   0.731E-02    0.331E+00
DAV:  20    -0.997332848675E+03    0.36784E-04   -0.89424E-05  7995   0.886E-02    0.324E+00
DAV:  21    -0.997332561797E+03    0.28688E-03   -0.43996E-05  7050   0.845E-02    0.318E+00
DAV:  22    -0.997332211150E+03    0.35065E-03   -0.57447E-05  7110   0.995E-02    0.308E+00
DAV:  23    -0.997330056134E+03    0.21550E-02   -0.39397E-03 19665   0.406E-01    0.216E+00
DAV:  24    -0.997329220530E+03    0.83560E-03   -0.50537E-03 18825   0.399E-01    0.140E+00
DAV:  25    -0.997329373542E+03   -0.15301E-03   -0.13686E-03 18045   0.164E-01    0.117E+00
DAV:  26    -0.997329830986E+03   -0.45744E-03   -0.75299E-05  7995   0.148E-01    0.121E+00
DAV:  27    -0.997330333166E+03   -0.50218E-03   -0.88498E-05  8460   0.144E-01    0.101E+00
DAV:  28    -0.997330688648E+03   -0.35548E-03   -0.13801E-03 16260   0.175E-01    0.494E-01
DAV:  29    -0.997330835935E+03   -0.14729E-03   -0.88597E-05  7470   0.983E-02    0.531E-01
DAV:  30    -0.997330738017E+03    0.97918E-04   -0.44562E-05  6675   0.101E-01    0.507E-01
DAV:  31    -0.997331252213E+03   -0.51420E-03   -0.87620E-05  8595   0.183E-01    0.721E-01
DAV:  32    -0.997330306856E+03    0.94536E-03   -0.27031E-04 11535   0.307E-01    0.621E-01
DAV:  33    -0.997329887499E+03    0.41936E-03   -0.39648E-04 12045   0.164E-01    0.558E-01
DAV:  34    -0.997329867623E+03    0.19877E-04   -0.43754E-04 10800   0.984E-02    0.530E-01
DAV:  35    -0.997329865518E+03    0.21044E-05   -0.34716E-05  6270   0.670E-02
   1 F= -.99732987E+03 E0= -.99732987E+03  d E =-.112798E-21
```

Transport needs the bands' slopes within a few kT of each edge, which a uniform mesh smooths over where a valley is narrow. So the levels were found on an 8×6×2 mesh. No band bends sharply enough near an edge to need a finer spacing there. The mesh has 52 distinct k-points. 25 valence and 7 conduction bands come within 1.2 eV of the edges, and BoltzTraP2 fitted each by a Fourier series that reaches 129 Å in real space. The density, the levels and the fit took 7628 s on 60 CPUs (AMD EPYC).

These are the levels in eV that VASP returned at those k-points, beginning with the nearest to either edge. V1 is the highest valence level and C1 the lowest conduction level.

| k | V3 | V2 | V1 | C1 | C2 | C3 |
| --- | --- | --- | --- | --- | --- | --- |
| (0.5, 0, 0.5) | 1.4586 | 1.7369 | 1.8346 | 4.0940 | 4.2023 | 4.2740 |
| (0, 0, 0) | 1.4204 | 1.4506 | 1.5442 | 3.9641 | 4.1107 | 4.2272 |
| (0.5, 0, 0) | 1.4588 | 1.7366 | 1.8344 | 4.0998 | 4.1882 | 4.2836 |
| (0, 0, 0.5) | 1.4245 | 1.4468 | 1.5437 | 3.9959 | 4.0492 | 4.2697 |
| (0.375, 0, 0.5) | 1.4671 | 1.7012 | 1.7901 | 4.1561 | 4.2354 | 4.3046 |
| (0.375, 0, 0) | 1.4675 | 1.7014 | 1.7898 | 4.1592 | 4.2288 | 4.3091 |
| (0.5, 0.167, 0.5) | 1.5127 | 1.7001 | 1.7876 | 4.1228 | 4.2156 | 4.2963 |
| (0.5, 0.167, 0) | 1.5130 | 1.7000 | 1.7872 | 4.1234 | 4.2129 | 4.2994 |
| (0.5, 0.5, 0.5) | 1.5658 | 1.7251 | 1.7829 | 4.0971 | 4.2284 | 4.2502 |
| (0.5, 0.5, 0) | 1.5646 | 1.7259 | 1.7824 | 4.1003 | 4.2160 | 4.2589 |
| (0, 0.167, 0) | 1.4102 | 1.4860 | 1.5867 | 4.0386 | 4.1531 | 4.2567 |
| (0.375, 0.167, 0.5) | 1.4453 | 1.6508 | 1.7558 | 4.1352 | 4.2010 | 4.2790 |
| (0.375, 0.167, 0) | 1.4451 | 1.6510 | 1.7556 | 4.1363 | 4.1995 | 4.2792 |
| (0.375, −0.167, 0.5) | 1.5698 | 1.6832 | 1.7517 | 4.1847 | 4.2736 | 4.3300 |
| (0.375, −0.167, 0) | 1.5697 | 1.6836 | 1.7512 | 4.1848 | 4.2717 | 4.3328 |
| (0, 0.167, 0.5) | 1.4104 | 1.4846 | 1.5874 | 4.0544 | 4.1185 | 4.2841 |
| (0.375, 0.5, 0) | 1.5860 | 1.6935 | 1.7377 | 4.1447 | 4.2011 | 4.2800 |
| (0.375, 0.5, 0.5) | 1.5867 | 1.6939 | 1.7372 | 4.1393 | 4.2139 | 4.2711 |
| (0.375, −0.333, 0) | 1.6441 | 1.6863 | 1.7347 | 4.1638 | 4.2438 | 4.3048 |
| (0.375, −0.333, 0.5) | 1.6451 | 1.6861 | 1.7347 | 4.1617 | 4.2505 | 4.2994 |
| (0, 0.5, 0) | 1.4829 | 1.5679 | 1.6713 | 4.0672 | 4.1885 | 4.2709 |
| (0, 0.5, 0.5) | 1.4819 | 1.5675 | 1.6720 | 4.0718 | 4.1770 | 4.2796 |
| (0.125, 0, 0) | 1.4724 | 1.4979 | 1.5661 | 4.0771 | 4.1837 | 4.2606 |
| (0.25, −0.333, 0) | 1.5994 | 1.6719 | 1.7200 | 4.1972 | 4.2463 | 4.2675 |
| (0.25, −0.333, 0.5) | 1.5971 | 1.6718 | 1.7197 | 4.1952 | 4.2418 | 4.2783 |
| (0.125, −0.167, 0) | 1.5057 | 1.5547 | 1.6533 | 4.0814 | 4.1721 | 4.2755 |
| (0.5, 0.333, 0.5) | 1.6214 | 1.6559 | 1.7109 | 4.1240 | 4.2317 | 4.2818 |
| (0, 0.333, 0) | 1.4532 | 1.5447 | 1.6469 | 4.0880 | 4.1875 | 4.2777 |
| (0.5, 0.333, 0) | 1.6206 | 1.6565 | 1.7103 | 4.1246 | 4.2287 | 4.2845 |
| (0, 0.333, 0.5) | 1.4521 | 1.5441 | 1.6474 | 4.0889 | 4.1823 | 4.2845 |
| (0.125, 0, 0.5) | 1.4716 | 1.4981 | 1.5669 | 4.0952 | 4.1441 | 4.2917 |
| (0.25, −0.167, 0) | 1.5787 | 1.6196 | 1.6984 | 4.2218 | 4.2659 | 4.2949 |
| (0.25, −0.167, 0.5) | 1.5785 | 1.6195 | 1.6980 | 4.2229 | 4.2693 | 4.2880 |
| (0.125, −0.167, 0.5) | 1.5079 | 1.5552 | 1.6527 | 4.1008 | 4.1361 | 4.3051 |
| (0.125, −0.333, 0) | 1.4963 | 1.5914 | 1.6938 | 4.1210 | 4.1897 | 4.2863 |
| (0.125, −0.333, 0.5) | 1.4993 | 1.5904 | 1.6938 | 4.1237 | 4.1795 | 4.3025 |
| (0.125, 0.5, 0) | 1.4791 | 1.5772 | 1.6714 | 4.1106 | 4.1928 | 4.2755 |
| (0.125, 0.5, 0.5) | 1.4796 | 1.5762 | 1.6720 | 4.1129 | 4.1889 | 4.2769 |
| (0.25, 0, 0.5) | 1.4879 | 1.6049 | 1.6807 | 4.2217 | 4.2639 | 4.2970 |
| (0.25, 0, 0) | 1.4882 | 1.6055 | 1.6804 | 4.2204 | 4.2739 | 4.2862 |
| (0.125, 0.333, 0.5) | 1.4810 | 1.5196 | 1.5962 | 4.1185 | 4.1959 | 4.2814 |
| (0.125, 0.333, 0) | 1.4813 | 1.5203 | 1.5956 | 4.1187 | 4.1950 | 4.2823 |
| (0.125, 0.167, 0) | 1.4224 | 1.4625 | 1.5557 | 4.1234 | 4.2053 | 4.2822 |
| (0.125, 0.167, 0.5) | 1.4230 | 1.4618 | 1.5561 | 4.1247 | 4.1975 | 4.2942 |
| (0.375, 0.333, 0) | 1.5514 | 1.5791 | 1.6736 | 4.1333 | 4.1994 | 4.2728 |
| (0.375, 0.333, 0.5) | 1.5516 | 1.5795 | 1.6735 | 4.1407 | 4.1880 | 4.2760 |
| (0.25, 0.5, 0) | 1.5738 | 1.6157 | 1.6670 | 4.1774 | 4.2211 | 4.2534 |
| (0.25, 0.5, 0.5) | 1.5724 | 1.6157 | 1.6669 | 4.1756 | 4.2256 | 4.2519 |
| (0.25, 0.167, 0.5) | 1.4460 | 1.5416 | 1.6484 | 4.1914 | 4.2456 | 4.2709 |
| (0.25, 0.167, 0) | 1.4459 | 1.5419 | 1.6483 | 4.1961 | 4.2424 | 4.2651 |
| (0.25, 0.333, 0) | 1.4928 | 1.5162 | 1.6162 | 4.1691 | 4.2189 | 4.2548 |
| (0.25, 0.333, 0.5) | 1.4942 | 1.5155 | 1.6161 | 4.1725 | 4.2276 | 4.2352 |

BoltzTraP2 returned 1.8345 eV for the valence band's top and 3.9641 eV for the conduction band's bottom. Their difference is a gap of 2.130 eV, against 2.103 eV in the run that relaxed the cell, which had rVV10 and other settings. A semilocal gap is too narrow, and a hybrid functional widens it by mixing in exact exchange. In separate runs in our DFT code, the dielectric-dependent hybrid of r²SCAN made this state's gap 1.435 eV wider than r²SCAN did, so for transport the two sides were moved that much further apart. That matters only for carriers that heat excites across it, and leaves the masses as they are.

A series can swing between its points, so 40 further k-points beside the edges were calculated and kept out of the fit:

| k | V1 calculated | V1 fitted | C1 calculated | C1 fitted |
| --- | --- | --- | --- | --- |
| (0.009, −0.005, 0.021) | 1.5445 | 1.5445 | 3.9648 | 3.9651 |
| (0.006, 0.026, −0.056) | 1.5445 | 1.5449 | 3.9679 | 3.9702 |
| (−0.024, 0.016, 0.141) | 1.5469 | 1.5468 | 3.9726 | 3.9755 |
| (−0.044, 0.068, −0.113) | 1.5688 | 1.5670 | 3.9867 | 3.9925 |
| (0.009, −0.005, −0.479) | 1.5441 | 1.5440 | 3.9961 | 3.9961 |
| (0.006, 0.026, 0.444) | 1.5444 | 1.5446 | 3.9975 | 3.9965 |
| (−0.024, 0.016, −0.359) | 1.5470 | 1.5465 | 3.9908 | 3.9930 |
| (−0.044, 0.068, 0.387) | 1.5689 | 1.5668 | 4.0098 | 4.0077 |
| (0.009, 0.162, 0.021) | 1.5802 | 1.5800 | 4.0395 | 4.0392 |
| (0.006, 0.193, −0.056) | 1.5936 | 1.5929 | 4.0561 | 4.0549 |
| (−0.024, 0.183, 0.141) | 1.6065 | 1.6071 | 4.0478 | 4.0463 |
| (−0.044, 0.235, −0.113) | 1.6384 | 1.6393 | 4.0696 | 4.0695 |
| (0.009, 0.162, −0.479) | 1.5809 | 1.5807 | 4.0539 | 4.0543 |
| (0.006, 0.193, 0.444) | 1.5942 | 1.5935 | 4.0691 | 4.0668 |
| (−0.024, 0.183, −0.359) | 1.6071 | 1.6075 | 4.0515 | 4.0546 |
| (−0.044, 0.235, 0.387) | 1.6383 | 1.6395 | 4.0809 | 4.0764 |
| (0.009, 0.495, 0.021) | 1.6712 | 1.6711 | 4.0675 | 4.0675 |
| (0.006, −0.474, −0.056) | 1.6713 | 1.6716 | 4.0684 | 4.0689 |
| (−0.024, −0.484, 0.141) | 1.6701 | 1.6698 | 4.0697 | 4.0699 |
| (−0.044, −0.432, −0.113) | 1.6580 | 1.6551 | 4.0757 | 4.0767 |
| (0.384, −0.005, 0.021) | 1.7954 | 1.7954 | 4.1533 | 4.1530 |
| (0.381, 0.026, −0.056) | 1.7942 | 1.7941 | 4.1492 | 4.1482 |
| (0.351, 0.016, 0.141) | 1.7731 | 1.7727 | 4.1740 | 4.1749 |
| (0.331, 0.068, −0.113) | 1.7516 | 1.7511 | 4.1816 | 4.1796 |
| (0.384, −0.005, −0.479) | 1.7956 | 1.7957 | 4.1501 | 4.1499 |
| (0.381, 0.026, 0.444) | 1.7946 | 1.7943 | 4.1454 | 4.1454 |
| (0.351, 0.016, −0.359) | 1.7728 | 1.7729 | 4.1729 | 4.1732 |
| (0.331, 0.068, 0.387) | 1.7521 | 1.7512 | 4.1778 | 4.1779 |
| (−0.491, −0.005, 0.021) | 1.8341 | 1.8342 | 4.1000 | 4.1000 |
| (−0.493, 0.026, −0.056) | 1.8329 | 1.8334 | 4.1014 | 4.1010 |
| (0.476, 0.016, 0.141) | 1.8325 | 1.8328 | 4.1004 | 4.1003 |
| (0.456, 0.068, −0.113) | 1.8222 | 1.8242 | 4.1061 | 4.1048 |
| (−0.491, −0.005, −0.479) | 1.8344 | 1.8344 | 4.0943 | 4.0944 |
| (−0.493, 0.026, 0.444) | 1.8331 | 1.8336 | 4.0957 | 4.0962 |
| (0.476, 0.016, −0.359) | 1.8326 | 1.8329 | 4.0970 | 4.0972 |
| (0.456, 0.068, 0.387) | 1.8226 | 1.8244 | 4.1004 | 4.1023 |
| (−0.491, 0.162, 0.021) | 1.7889 | 1.7891 | 4.1254 | 4.1251 |
| (−0.493, 0.193, −0.056) | 1.7723 | 1.7687 | 4.1299 | 4.1287 |
| (0.476, 0.183, 0.141) | 1.7790 | 1.7775 | 4.1188 | 4.1204 |
| (0.456, 0.235, −0.113) | 1.7462 | 1.7396 | 4.1234 | 4.1230 |

Over all the bands, weighted by how near each level is to its edge, the root mean square miss is 2.2 meV. The series doesn't overshoot the calculated edges.

### Valleys and band edges

A valley is a minimum of a band's distance from the gap. Minima with a barrier of under 15 meV between them count as one valley, which is placed at a point of symmetry if it holds one, and its depth is that of its lowest point. These lie within 0.3 eV of their edge. Copies are those that symmetry makes, less any that are joined in that way, and more copies or bands hold more carriers at the same energy.

| Carriers | k | Depth (eV) | Copies | Bands |
| --- | --- | --- | --- | --- |
| holes | (0.5, 0, 0.5) | 0.000 | 1 | 1 |
| holes | (0.5, 0.5, 0.5) | 0.052 | 1 | 1 |
| holes | (0.5, 0, 0.5) | 0.098 | 1 | 1 |
| holes | (0.5, 0.5, 0) | 0.109 | 1 | 1 |
| holes | (0.375, −0.317, 0.5) | 0.187 | 2 | 1 |
| holes | (−0.403, 0.317, 0) | 0.222 | 2 | 1 |
| electrons | (0, 0, 0) | 0.000 | 1 | 1 |
| electrons | (0, 0, 0.5) | 0.085 | 1 | 1 |
| electrons | (0, 0.5, 0) | 0.103 | 1 | 1 |
| electrons | (0.5, 0, 0.5) | 0.130 | 1 | 1 |
| electrons | (0.5, 0.5, 0.5) | 0.133 | 1 | 1 |
| electrons | (0.5, 0, 0) | 0.224 | 1 | 1 |
| electrons | (0, 0, 0) | 0.263 | 1 | 1 |
| electrons | (0.5, 0.5, 0.5) | 0.286 | 1 | 1 |

The highest valence band is 0.29 eV wide among the calculated points, and the lowest conduction band 0.26 eV.

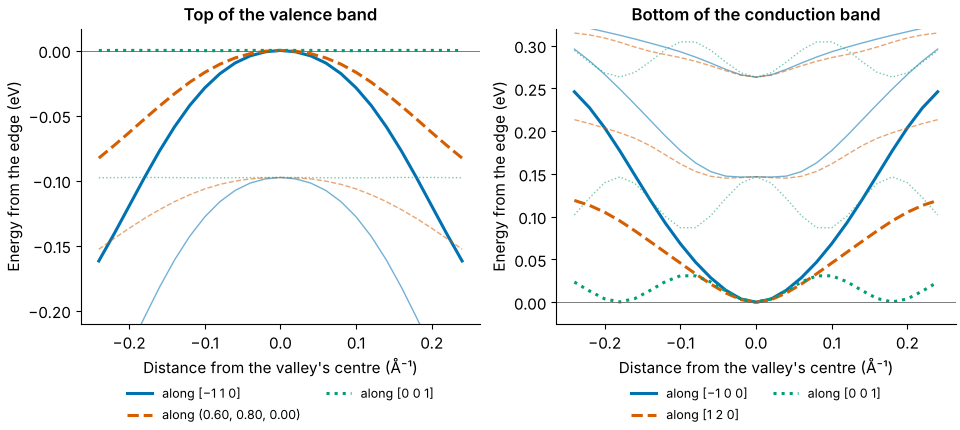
The interpolated bands of LiInAgAuI6 (F3) near each edge, in r²SCAN, along the three principal axes of that side's conductivity. Thick lines are the band at the edge, and thin ones any of the next three that come into view. The two panels have their own scales.

The band at the holes' edge, in eV from that edge, through k = (0.5, 0, 0.5):

| Distance (Å⁻¹) | Along [−1 1 0] | Along (0.60, 0.80, 0.00) | Along [0 0 1] |
| --- | --- | --- | --- |
| −0.24 | −0.1618 | −0.0827 | 0.0000 |
| −0.22 | −0.1412 | −0.0731 | 0.0001 |
| −0.20 | −0.1196 | −0.0631 | 0.0001 |
| −0.18 | −0.0980 | −0.0528 | 0.0001 |
| −0.16 | −0.0774 | −0.0428 | 0.0001 |
| −0.14 | −0.0587 | −0.0332 | 0.0001 |
| −0.12 | −0.0423 | −0.0244 | 0.0000 |
| −0.10 | −0.0287 | −0.0168 | −0.0001 |
| −0.08 | −0.0178 | −0.0105 | −0.0001 |
| −0.06 | −0.0096 | −0.0057 | 0.0000 |
| −0.04 | −0.0041 | −0.0024 | 0.0001 |
| −0.02 | −0.0010 | −0.0005 | 0.0001 |
| 0.00 | 0.0001 | 0.0001 | 0.0001 |
| 0.02 | −0.0010 | −0.0005 | 0.0001 |
| 0.04 | −0.0041 | −0.0024 | 0.0001 |
| 0.06 | −0.0096 | −0.0057 | 0.0000 |
| 0.08 | −0.0178 | −0.0105 | −0.0001 |
| 0.10 | −0.0287 | −0.0168 | −0.0001 |
| 0.12 | −0.0423 | −0.0244 | 0.0000 |
| 0.14 | −0.0587 | −0.0332 | 0.0001 |
| 0.16 | −0.0774 | −0.0428 | 0.0001 |
| 0.18 | −0.0980 | −0.0528 | 0.0001 |
| 0.20 | −0.1196 | −0.0631 | 0.0001 |
| 0.22 | −0.1412 | −0.0731 | 0.0001 |
| 0.24 | −0.1618 | −0.0827 | 0.0000 |

Its rise is its mean move away from the gap at ±0.04 Å⁻¹, and a parabola has m/mₑ = 3.81 eV Å² × k² over that rise. These masses are the fitted series' at this one point, and the next section's average over all the warm carriers.

| Along | Rise (meV) | Mass (mₑ) |
| --- | --- | --- |
| [−1 1 0] | 4.20 | 1.5 |
| (0.60, 0.80, 0.00) | 2.50 | 2.4 |
| [0 0 1] | 0.00 | flat |

The band at the electrons' edge, in eV from that edge, through k = (0, 0, 0):

| Distance (Å⁻¹) | Along [−1 0 0] | Along [1 2 0] | Along [0 0 1] |
| --- | --- | --- | --- |
| −0.24 | 0.2460 | 0.1190 | 0.0236 |
| −0.22 | 0.2273 | 0.1132 | 0.0131 |
| −0.20 | 0.2039 | 0.1052 | 0.0039 |
| −0.18 | 0.1770 | 0.0951 | 0.0003 |
| −0.16 | 0.1483 | 0.0834 | 0.0043 |
| −0.14 | 0.1197 | 0.0710 | 0.0137 |
| −0.12 | 0.0927 | 0.0584 | 0.0240 |
| −0.10 | 0.0684 | 0.0458 | 0.0309 |
| −0.08 | 0.0469 | 0.0332 | 0.0308 |
| −0.06 | 0.0287 | 0.0213 | 0.0237 |
| −0.04 | 0.0140 | 0.0108 | 0.0132 |
| −0.02 | 0.0038 | 0.0030 | 0.0038 |
| 0.00 | 0.0000 | 0.0000 | 0.0000 |
| 0.02 | 0.0038 | 0.0030 | 0.0038 |
| 0.04 | 0.0140 | 0.0108 | 0.0132 |
| 0.06 | 0.0287 | 0.0213 | 0.0237 |
| 0.08 | 0.0469 | 0.0332 | 0.0308 |
| 0.10 | 0.0684 | 0.0458 | 0.0309 |
| 0.12 | 0.0927 | 0.0584 | 0.0240 |
| 0.14 | 0.1197 | 0.0710 | 0.0137 |
| 0.16 | 0.1483 | 0.0834 | 0.0043 |
| 0.18 | 0.1770 | 0.0951 | 0.0003 |
| 0.20 | 0.2039 | 0.1052 | 0.0039 |
| 0.22 | 0.2273 | 0.1132 | 0.0131 |
| 0.24 | 0.2460 | 0.1190 | 0.0236 |

Its rises and masses are found in the same way.

| Along | Rise (meV) | Mass (mₑ) |
| --- | --- | --- |
| [−1 0 0] | 14.00 | 0.44 |
| [1 2 0] | 10.80 | 0.56 |
| [0 0 1] | 13.20 | 0.46 |

### Effective masses

The mass that counts for conduction averages over every valley and band that the carriers occupy. With one time τ between collisions, σ = ne²τ/m, so the calculated σ/τ and n give the tensor 1/m without any knowledge of τ.

For holes at 300 K, BoltzTraP2 returned these densities and conductivities, with σ/τ in 10¹⁶ S/(m s):

| Fermi level into the band (eV) | Holes per cm³ | xx | xy | xz | yy | yz | zz |
| --- | --- | --- | --- | --- | --- | --- | --- |
| −0.220 | 1.28×10¹⁶ | 0.0223 | −0.0055 | 0.0000 | 0.0191 | 0.0001 | 0.0000 |
| −0.200 | 2.76×10¹⁶ | 0.0483 | −0.0119 | 0.0000 | 0.0414 | 0.0001 | 0.0000 |
| −0.180 | 5.99×10¹⁶ | 0.1046 | −0.0258 | 0.0000 | 0.0898 | 0.0003 | 0.0000 |
| −0.160 | 1.30×10¹⁷ | 0.2266 | −0.0558 | 0.0000 | 0.1945 | 0.0007 | 0.0000 |
| −0.140 | 2.81×10¹⁷ | 0.4907 | −0.1208 | −0.0001 | 0.4213 | 0.0015 | 0.0000 |
| −0.120 | 6.08×10¹⁷ | 1.0610 | −0.2614 | −0.0002 | 0.9111 | 0.0031 | 0.0001 |
| −0.100 | 1.31×10¹⁸ | 2.2873 | −0.5638 | −0.0004 | 1.9650 | 0.0068 | 0.0002 |
| −0.080 | 2.81×10¹⁸ | 4.9006 | −1.2098 | −0.0008 | 4.2142 | 0.0145 | 0.0004 |
| −0.060 | 5.97×10¹⁸ | 10.3661 | −2.5669 | −0.0018 | 8.9322 | 0.0308 | 0.0009 |
| −0.040 | 1.24×10¹⁹ | 21.3814 | −5.3262 | −0.0038 | 18.4966 | 0.0638 | 0.0018 |
| −0.020 | 2.47×10¹⁹ | 42.1525 | −10.6122 | −0.0079 | 36.7237 | 0.1267 | 0.0035 |
| 0.000 | 4.66×10¹⁹ | 77.5230 | −19.8260 | −0.0157 | 68.2598 | 0.2354 | 0.0063 |
| +0.020 | 8.18×10¹⁹ | 130.8060 | −34.0437 | −0.0286 | 116.5160 | 0.4017 | 0.0103 |

Between those rows, the 1.0×10¹⁷ holes per cm³ of a net doping of 10¹⁷ have this σ/τ, in the same unit:

```
    0.1746    -0.0430     0.0000
   -0.0430     0.1499     0.0005
    0.0000     0.0005     0.0000
```

Dividing by ne²/mₑ = 0.2818, also in that unit, gives 1/m in 1/mₑ:

```
    0.620    -0.153     0.000
   -0.153     0.532     0.002
    0.000     0.002     0.000
```

Its principal masses are 1.4 along [1 −1 0], 2.4 along (0.60, 0.80, 0.00) and over 30 along [0 0 1]. The conductivity mass of grains side by side is their harmonic mean, 2.61 mₑ. The Fermi level lies 0.167 eV from the edge, inside the gap, where one parabolic band of free electrons would hold 3.96×10¹⁶ per cm³. The density-of-states mass is therefore (1.00×10¹⁷/3.96×10¹⁶)^(2/3) = 1.85 mₑ.

With four different tenths of the k-points left out of the fit, though never the two at the edges, the conductivity mass is 2.598, 2.605, 2.614 and 2.613. Its largest change, 0.0089 mₑ, is taken as the error from the sampling.

For electrons at 300 K, BoltzTraP2 returned these densities and conductivities, with σ/τ in 10¹⁶ S/(m s):

| Fermi level into the band (eV) | Electrons per cm³ | xx | xy | xz | yy | yz | zz |
| --- | --- | --- | --- | --- | --- | --- | --- |
| −0.190 | 1.13×10¹⁶ | 0.0410 | 0.0011 | 0.0000 | 0.0199 | −0.0003 | 0.0096 |
| −0.170 | 2.46×10¹⁶ | 0.0888 | 0.0023 | 0.0000 | 0.0430 | −0.0007 | 0.0208 |
| −0.150 | 5.33×10¹⁶ | 0.1923 | 0.0050 | 0.0001 | 0.0932 | −0.0015 | 0.0451 |
| −0.130 | 1.15×10¹⁷ | 0.4164 | 0.0109 | 0.0001 | 0.2018 | −0.0032 | 0.0976 |
| −0.110 | 2.50×10¹⁷ | 0.9005 | 0.0236 | 0.0003 | 0.4360 | −0.0069 | 0.2104 |
| −0.090 | 5.39×10¹⁷ | 1.9420 | 0.0510 | 0.0006 | 0.9389 | −0.0148 | 0.4513 |
| −0.070 | 1.16×10¹⁸ | 4.1638 | 0.1097 | 0.0013 | 2.0066 | −0.0315 | 0.9566 |
| −0.050 | 2.47×10¹⁸ | 8.8221 | 0.2332 | 0.0028 | 4.2228 | −0.0653 | 1.9789 |
| −0.030 | 5.16×10¹⁸ | 18.2654 | 0.4865 | 0.0060 | 8.6238 | −0.1299 | 3.9077 |
| −0.010 | 1.05×10¹⁹ | 36.3127 | 0.9797 | 0.0127 | 16.7004 | −0.2395 | 7.1298 |
| +0.010 | 2.02×10¹⁹ | 67.8970 | 1.8690 | 0.0261 | 29.8115 | −0.3962 | 11.6536 |
| +0.030 | 3.69×10¹⁹ | 117.6220 | 3.3292 | 0.0496 | 47.9262 | −0.5841 | 17.0552 |
| +0.050 | 6.36×10¹⁹ | 188.6860 | 5.5373 | 0.0847 | 68.8440 | −0.8029 | 23.4511 |

Between those rows, the 1.0×10¹⁷ electrons per cm³ of a net doping of 10¹⁷ have this σ/τ, in the same unit:

```
    0.3609     0.0095     0.0001
    0.0095     0.1749    -0.0028
    0.0001    -0.0028     0.0846
```

Dividing by ne²/mₑ = 0.2818, also in that unit, gives 1/m in 1/mₑ:

```
    1.281     0.034     0.000
    0.034     0.621    -0.010
    0.000    -0.010     0.300
```

Its principal masses are 0.78 along [1 0 0], 1.6 along [1 2 0] and 3.3 along [0 0 1]. The conductivity mass of grains side by side is their harmonic mean, 1.36 mₑ. The Fermi level lies 0.134 eV from the edge, inside the gap, where one parabolic band of free electrons would hold 1.42×10¹⁷ per cm³. The density-of-states mass is therefore (1.00×10¹⁷/1.42×10¹⁷)^(2/3) = 0.791 mₑ.

With four different tenths of the k-points left out of the fit, though never the two at the edges, the conductivity mass is 1.341, 1.362, 1.330 and 1.354. Its largest change, 0.033 mₑ, is taken as the error from the sampling. BoltzTraP2's four fits and sums, for both carriers, took 16 s on 4 CPUs (Intel Xeon @ 2.80GHz).

Hotter carriers reach further from the edge, where a band is no longer a parabola and other valleys begin:

| Carriers | T (K) | Lightest | Middle | Heaviest | Conductivity mass | Density-of-states mass |
| --- | --- | --- | --- | --- | --- | --- |
| holes | 300 | 1.36 | 2.40 | over 30 | 2.61 | 1.85 |
| holes | 600 | 1.91 | 3.64 | over 30 | 3.76 | 2.04 |
| holes | 900 | 2.58 | 4.98 | over 30 | 5.09 | 2.22 |
| electrons | 300 | 0.780 | 1.62 | 3.34 | 1.36 | 0.791 |
| electrons | 600 | 1.51 | 4.97 | 11.5 | 3.15 | 1.29 |
| electrons | 900 | 2.53 | 10.4 | 23.3 | 5.61 | 1.67 |

### The undoped crystal

A band holds carriers as N = 2(m kT/2πħ²)^(3/2) levels at its edge would, with m the density-of-states mass above. Heat then excites nᵢ = √(N_c N_v) exp(−E_g/2kT) of each kind. The gap is 2.130 + 1.435 = 3.565 eV, with the correction from the dielectric-dependent hybrid of r²SCAN, and is kept at its value for atoms at rest. Hybrids differ in how much exact exchange they mix in, and so in the gap. In the calculation of this polymorph's optics, HSE06 widens it by 2.703 − 2.095 = 0.608 eV. That would multiply nᵢ at 300 K by exp((1.435 − 0.608) eV/2kT), which is about 8.8×10⁶, and shows how uncertain nᵢ is.

| T (K) | N_c (per cm³) | N_v (per cm³) | E_g/2kT | nᵢ (per cm³) | Fermi level above the valence top (eV) |
| --- | --- | --- | --- | --- | --- |
| 300 | 1.77×10¹⁹ | 6.33×10¹⁹ | 68.94 | 3.83×10⁻¹¹ | 1.799 |
| 600 | 1.04×10²⁰ | 2.07×10²⁰ | 34.47 | 1.57×10⁵ | 1.800 |
| 900 | 2.82×10²⁰ | 4.33×10²⁰ | 22.98 | 3.65×10¹⁰ | 1.799 |

### The Hall effect

With one kind of carrier alone, a Hall measurement gives n/r in place of the carriers' density n. With one time between collisions, the factor r is 1 for a single parabolic band, and departs from it where bands are warped or where light and heavy carriers conduct together. The sums were taken on a mesh of 99×75×15. For each carrier, S is the sum of v²(−∂f/∂E) along an axis, in 1/mₑ, and A is that of the slopes times the band's curvature in the plane of two axes, in 1/mₑ². For a field along axis 3, r₃ = A₁₂/(S₁S₂), and likewise for the others. None is given where the carriers would have to move along an axis with a mass over 3, since they would hop. A time that changes with energy would raise r. The fit and these sums took 8 s on 16 CPUs (AMD EPYC).

For holes, axes 1, 2 and 3 lie along [−1 1 0], (0.60, 0.80, 0.00) and [0 0 1].

| T (K) | Per cm³ | S₁ | S₂ | S₃ | A₂₃ | A₁₃ | A₁₂ | r₃ |
| --- | --- | --- | --- | --- | --- | --- | --- | --- |
| 300 | 10¹⁷ | 0.7346 | 0.4171 | 4.720×10⁻⁵ | 1.508×10⁻⁵ | 3.623×10⁻⁵ | 0.2980 | 0.97 |
| 300 | 10¹⁹ | 0.7301 | 0.4138 | 4.557×10⁻⁵ | 1.434×10⁻⁵ | 3.479×10⁻⁵ | 0.2933 | 0.97 |
| 300 | 10²⁰ | 0.6747 | 0.3785 | 3.749×10⁻⁵ | 1.036×10⁻⁵ | 2.630×10⁻⁵ | 0.2412 | 0.94 |
| 600 | 10¹⁷ | 0.5224 | 0.2747 | 3.850×10⁻⁵ | 7.025×10⁻⁶ | 1.856×10⁻⁵ | 0.1390 | 0.97 |
| 600 | 10¹⁹ | 0.5193 | 0.2726 | 3.838×10⁻⁵ | 6.909×10⁻⁶ | 1.831×10⁻⁵ | 0.1366 | 0.97 |
| 600 | 10²⁰ | 0.4932 | 0.2551 | 3.765×10⁻⁵ | 6.043×10⁻⁶ | 1.638×10⁻⁵ | 0.1176 | 0.93 |
| 900 | 10¹⁷ | 0.3880 | 0.2009 | 7.616×10⁻⁵ | 7.252×10⁻⁶ | 1.697×10⁻⁵ | 0.07650 | 0.98 |
| 900 | 10¹⁹ | 0.3866 | 0.2001 | 7.641×10⁻⁵ | 7.237×10⁻⁶ | 1.692×10⁻⁵ | 0.07569 | 0.98 |
| 900 | 10²⁰ | 0.3736 | 0.1925 | 7.873×10⁻⁵ | 7.136×10⁻⁶ | 1.655×10⁻⁵ | 0.06883 | 0.96 |

For electrons, axes 1, 2 and 3 lie along [−1 0 0], [1 2 0] and [0 0 1].

| T (K) | Per cm³ | S₁ | S₂ | S₃ | A₂₃ | A₁₃ | A₁₂ | r₃ |
| --- | --- | --- | --- | --- | --- | --- | --- | --- |
| 300 | 10¹⁷ | 1.282 | 0.6190 | 0.2999 | 0.3295 | 0.5199 | 0.9535 | 1.20 |
| 300 | 10¹⁹ | 1.234 | 0.5668 | 0.2437 | 0.2511 | 0.4070 | 0.8498 | 1.21 |
| 300 | 10²⁰ | 0.9700 | 0.3083 | 0.1104 | 0.08356 | 0.1462 | 0.4089 | 1.37 |
| 600 | 10¹⁷ | 0.6633 | 0.2013 | 0.08668 | 0.07158 | 0.1223 | 0.2629 | 1.97 |
| 600 | 10¹⁹ | 0.6536 | 0.1948 | 0.08342 | 0.06766 | 0.1162 | 0.2521 | 1.98 |
| 600 | 10²⁰ | 0.5816 | 0.1506 | 0.06441 | 0.04603 | 0.08201 | 0.1814 | 2.07 |
| 900 | 10¹⁷ | 0.3957 | 0.09655 | 0.04301 | 0.02942 | 0.05277 | 0.1079 | 2.82 |
| 900 | 10¹⁹ | 0.3925 | 0.09510 | 0.04239 | 0.02877 | 0.05173 | 0.1056 | 2.83 |
| 900 | 10²⁰ | 0.3665 | 0.08370 | 0.03768 | 0.02402 | 0.04399 | 0.08837 | 2.88 |

### Limits

A mass's error bar is its largest change when a tenth of the k-points is left out of the fit. That covers the sampling alone, and not the functional or the model. Along [0 0 1] the holes' mass is over 3, so their motion that way would be by hopping, and band transport's values along it aren't to be believed. Along [0 0 1] the electrons' mass is over 3, so their motion that way would be by hopping, and band transport's values along it aren't to be believed. Spin–orbit coupling is left out of F3-1, though heavy elements make up much of a band edge in the run that relaxed the cell, so that side's mass is uncertain. No Boltzmann mobility is given. It would need the static permittivity and the elastic constants of this cell from DFT. Whether the crystal can be doped is a question for its defects.

Further known sources of error: the electrons' incomplete convergence; the form of the fit or interpolation.

## Thermoelectric transport in LiInAgAuI6 (F3)

The bands are VASP's, in r²SCAN, with a Hubbard U where the polymorph has one.

The values are those of one ordering, F3-1, which stands for 73% of the polymorph at 300 K. The other orderings are left out, and so is the scattering by disorder. The bands, and any rates of scattering, are those of the calculation of the carriers.

### From the bands alone

The Seebeck coefficient S is the mean entropy that a carrier takes with it, over its charge. It depends on how the time between collisions changes with energy, and not on its size, so with few carriers, all of one kind, the bands nearly settle it. Rigid bands are filled to each doping. Two simple models show how much it hangs on the scattering: one time for all carriers, and a rate in proportion to the density of states, as sound waves give. σ/τ is the conductivity for each second of that one time. A mean S is tr(σS)/tr σ, in which each direction counts by its conductivity, so off-diagonal terms can put it outside the three entries shown. The second model's rate can turn the sign of S, which is that model's doing and no prediction. Where heat excites about as many carriers as the doping gives, electrons and holes cancel in S, which then hangs on the gap and on the ratio of their times.

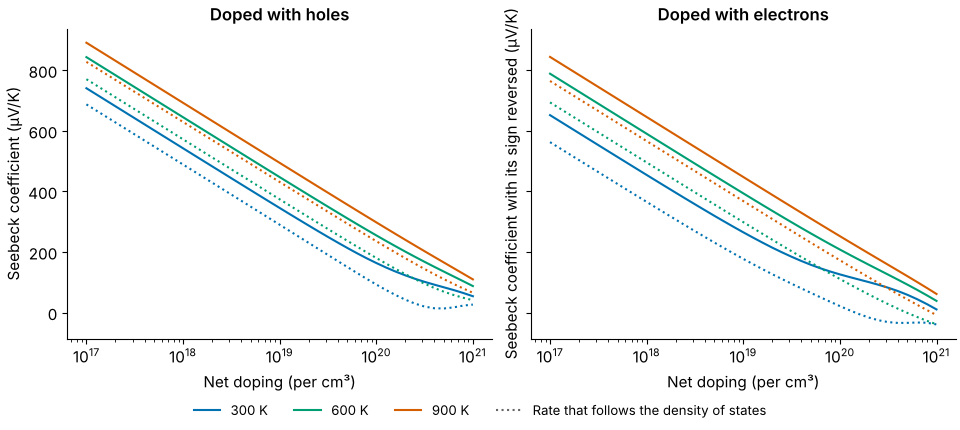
The Seebeck coefficient of LiInAgAuI6 (F3) from its bands alone, for grains side by side. Solid lines give every carrier the same time between collisions, and dotted ones a rate of scattering in proportion to the density of states.

With holes, BoltzTraP2's sums give the following, with S in μV/K:

| T (K) | Net doping per cm³ | Fermi level into the band (eV) | S xx | S yy | S zz | Mean S | Mean S in the second model | σ/τ (S/(m s)) |
| --- | --- | --- | --- | --- | --- | --- | --- | --- |
| 300 | 10¹⁷ | −0.167 | +738 | +742 | +717 | +741 | +687 | 1.08×10¹⁵ |
| 300 | 3×10¹⁷ | −0.138 | +644 | +647 | +623 | +646 | +593 | 3.24×10¹⁵ |
| 300 | 10¹⁸ | −0.107 | +540 | +544 | +519 | +543 | +489 | 1.08×10¹⁶ |
| 300 | 3×10¹⁸ | −0.078 | +446 | +449 | +426 | +448 | +394 | 3.24×10¹⁶ |
| 300 | 10¹⁹ | −0.046 | +343 | +346 | +326 | +346 | +290 | 1.07×10¹⁷ |
| 300 | 3×10¹⁹ | −0.014 | +253 | +254 | +241 | +254 | +195 | 3.17×10¹⁷ |
| 300 | 10²⁰ | +0.028 | +166 | +159 | +166 | +164 | +93 | 9.89×10¹⁷ |
| 300 | 3×10²⁰ | +0.077 | +113 | +90 | +126 | +104 | +22 | 2.42×10¹⁸ |
| 300 | 10²¹ | +0.153 | +55 | +46 | +126 | +54 | +27 | 5.60×10¹⁸ |
| 600 | 10¹⁷ | −0.395 | +846 | +838 | +903 | +844 | +771 | 7.49×10¹⁴ |
| 600 | 3×10¹⁷ | −0.338 | +752 | +743 | +829 | +749 | +676 | 2.25×10¹⁵ |
| 600 | 10¹⁸ | −0.276 | +648 | +639 | +738 | +645 | +572 | 7.48×10¹⁵ |
| 600 | 3×10¹⁸ | −0.219 | +553 | +545 | +647 | +551 | +478 | 2.24×10¹⁶ |
| 600 | 10¹⁹ | −0.156 | +450 | +442 | +547 | +447 | +374 | 7.44×10¹⁶ |
| 600 | 3×10¹⁹ | −0.098 | +357 | +348 | +458 | +354 | +280 | 2.20×10¹⁷ |
| 600 | 10²⁰ | −0.030 | +258 | +249 | +369 | +255 | +180 | 7.03×10¹⁷ |
| 600 | 3×10²⁰ | +0.039 | +174 | +166 | +306 | +171 | +99 | 1.89×10¹⁸ |
| 600 | 10²¹ | +0.138 | +85 | +94 | +263 | +88 | +41 | 4.82×10¹⁸ |
| 900 | 10¹⁷ | −0.649 | +892 | +892 | +1192 | +891 | +828 | 5.53×10¹⁴ |
| 900 | 3×10¹⁷ | −0.564 | +797 | +797 | +1109 | +796 | +733 | 1.66×10¹⁵ |
| 900 | 10¹⁸ | −0.471 | +693 | +693 | +1012 | +693 | +630 | 5.53×10¹⁵ |
| 900 | 3×10¹⁸ | −0.385 | +599 | +599 | +920 | +598 | +535 | 1.66×10¹⁶ |
| 900 | 10¹⁹ | −0.292 | +495 | +495 | +817 | +495 | +431 | 5.51×10¹⁶ |
| 900 | 3×10¹⁹ | −0.205 | +401 | +401 | +724 | +400 | +337 | 1.64×10¹⁷ |
| 900 | 10²⁰ | −0.109 | +299 | +299 | +625 | +298 | +236 | 5.32×10¹⁷ |
| 900 | 3×10²⁰ | −0.014 | +207 | +210 | +540 | +207 | +148 | 1.48×10¹⁸ |
| 900 | 10²¹ | +0.111 | +107 | +119 | +453 | +110 | +65 | 3.99×10¹⁸ |

With four different tenths of the k-points left out of the fit, the mean S at 300 K and 10¹⁹ holes per cm³ is +344.9, +345.3, +345.5 and +344.8.

With electrons, BoltzTraP2's sums give the following, with S in μV/K:

| T (K) | Net doping per cm³ | Fermi level into the band (eV) | S xx | S yy | S zz | Mean S | Mean S in the second model | σ/τ (S/(m s)) |
| --- | --- | --- | --- | --- | --- | --- | --- | --- |
| 300 | 10¹⁷ | −0.134 | −678 | −629 | −588 | −652 | −563 | 2.07×10¹⁵ |
| 300 | 3×10¹⁷ | −0.105 | −584 | −534 | −494 | −558 | −468 | 6.19×10¹⁵ |
| 300 | 10¹⁸ | −0.074 | −480 | −431 | −391 | −455 | −366 | 2.05×10¹⁶ |
| 300 | 3×10¹⁸ | −0.045 | −388 | −338 | −299 | −362 | −273 | 6.06×10¹⁶ |
| 300 | 10¹⁹ | −0.011 | −290 | −238 | −205 | −265 | −177 | 1.92×10¹⁷ |
| 300 | 3×10¹⁹ | +0.023 | −209 | −153 | −141 | −188 | −99 | 5.12×10¹⁷ |
| 300 | 10²⁰ | +0.068 | −143 | −76 | −116 | −126 | −22 | 1.30×10¹⁸ |
| 300 | 3×10²⁰ | +0.116 | −96 | −36 | −68 | −84 | +30 | 2.69×10¹⁸ |
| 300 | 10²¹ | +0.187 | −12 | −5 | +13 | −11 | +39 | 4.62×10¹⁸ |
| 600 | 10¹⁷ | −0.359 | −805 | −750 | −754 | −789 | −694 | 8.94×10¹⁴ |
| 600 | 3×10¹⁷ | −0.302 | −710 | −655 | −660 | −694 | −599 | 2.68×10¹⁵ |
| 600 | 10¹⁸ | −0.240 | −607 | −552 | −556 | −591 | −496 | 8.92×10¹⁵ |
| 600 | 3×10¹⁸ | −0.183 | −512 | −457 | −462 | −496 | −401 | 2.66×10¹⁶ |
| 600 | 10¹⁹ | −0.120 | −410 | −355 | −361 | −394 | −299 | 8.75×10¹⁶ |
| 600 | 3×10¹⁹ | −0.062 | −317 | −263 | −272 | −303 | −207 | 2.52×10¹⁷ |
| 600 | 10²⁰ | +0.005 | −221 | −169 | −185 | −208 | −111 | 7.48×10¹⁷ |
| 600 | 3×10²⁰ | +0.074 | −138 | −95 | −113 | −129 | −31 | 1.76×10¹⁸ |
| 600 | 10²¹ | +0.167 | −40 | −31 | −31 | −39 | +39 | 3.35×10¹⁸ |
| 900 | 10¹⁷ | −0.616 | −853 | −816 | −824 | −844 | −765 | 5.03×10¹⁴ |
| 900 | 3×10¹⁷ | −0.531 | −758 | −722 | −730 | −750 | −670 | 1.51×10¹⁵ |
| 900 | 10¹⁸ | −0.437 | −655 | −618 | −626 | −646 | −566 | 5.02×10¹⁵ |
| 900 | 3×10¹⁸ | −0.352 | −560 | −524 | −531 | −551 | −472 | 1.50×10¹⁶ |
| 900 | 10¹⁹ | −0.258 | −457 | −420 | −428 | −448 | −368 | 4.98×10¹⁶ |
| 900 | 3×10¹⁹ | −0.172 | −362 | −327 | −335 | −354 | −274 | 1.47×10¹⁷ |
| 900 | 10²⁰ | −0.076 | −260 | −226 | −236 | −252 | −173 | 4.58×10¹⁷ |
| 900 | 3×10²⁰ | +0.018 | −168 | −140 | −149 | −162 | −83 | 1.17×10¹⁸ |
| 900 | 10²¹ | +0.139 | −64 | −53 | −55 | −62 | +8 | 2.52×10¹⁸ |

With four different tenths of the k-points left out of the fit, the mean S at 300 K and 10¹⁹ electrons per cm³ is −262.9, −265.1, −262.1 and −263.0.

### Limits

The error bar on a Seebeck coefficient from the bands alone is its largest change when a tenth of the k-points is left out of the fit. That covers the sampling alone, and not the functional or the model. Along [0 0 1] the holes' mass is over 3, so their motion that way would be by hopping, and band transport's values along it aren't to be believed. Along [0 0 1] the electrons' mass is over 3, so their motion that way would be by hopping, and band transport's values along it aren't to be believed. Spin–orbit coupling is left out of F3-1, though heavy elements make up much of a band edge in the run that relaxed the cell, so that side's mass is uncertain. No power factor is given. It would need the static permittivity and the elastic constants of this cell from DFT. The bands are taken as rigid, and as they are at 0 K. Whether the crystal can be doped so far, or survives these temperatures, isn't decided here.
